# Simulated properties of CsPoF3, polymorph S7

The nominal charges in CsPoF3 are Cs +1, Po +2 and F -1. A structure search gave the polymorphs and their orderings their names. PET-MAD and PET-OMat are open learned potentials, and are named wherever they're used. Our DFT code, like VASP, is a plane-wave DFT code. These logs supplement a report on the compound, whose other calculations supply the inputs that aren't derived here.

S7, an ordered state, as relaxed in r²SCAN+rVV10 with no U, in fractional coordinates:
P1; a 6.533, b 7.069, c 10.746, α 77.3, β 89.2, γ 89.9
Cs 0.513 0.527 0.245
Cs 0.002 0.992 0.263
Cs 0.497 0.915 0.542
Cs 0.015 0.595 0.959
Po 0.126 0.167 0.765
Po 0.534 0.342 0.742
Po 0.502 0.088 0.036
Po 0.004 0.430 0.475
F 0.784 0.233 0.431
F 0.228 0.247 0.417
F 0.737 0.877 0.043
F 0.731 0.273 0.078
F 0.288 0.284 0.090
F 0.780 0.654 0.450
F 0.519 0.994 0.236
F 0.230 0.648 0.448
F 0.971 0.473 0.706
F 0.263 0.884 0.785
F 0.999 0.522 0.279
F 0.277 0.856 0.070
Cs has 6 to 11 F at 2.92–3.39 Å; Po has 1 to 5 F at 2.07–3.00 Å (uncounted ones from 2.56).
By those neighbours, the Cs polyhedra share corners, edges and faces with one another and form a three-dimensional network; the Po polyhedra share corners with one another and form isolated groups. All the bonds between cations and anions together form a three-dimensional network.

A calculation below may use another cell or other axes, or relax the structure again.

## Charges and bonding of CsPoF3 in polymorph S7

It is one ordered structure, in space group P1.

Bader's analysis divides space at the surfaces across which the electron density has no gradient, so that each nucleus has a basin. The basins were found in the density of all electrons, rebuilt from the projector-augmented waves, with the weights of Yu and Trinkle in critic2. The smooth valence density was then added up in them, since a grid can't resolve the cusps at the nuclei.

The cell has 20 atoms, and these vectors in Å, which fix the axes x, y and z and all fractional coordinates: a₁ = (6.5320, 0.0737, 0.1106); a₂ = (-0.0946, 7.0650, 0.2188); a₃ = (0.0034, -2.6933, 10.4029). The density is that of r²SCAN+rVV10 in VASP at 600 eV, on a 4×4×2 mesh of k-points, and is tabulated on a grid of 96×108×160 points.

```
       N       E                     dE             d eps       ncg     rms          rms(c)
DAV:   1    -0.422158029131E+03   -0.42216E+03   -0.50797E+00  7168   0.186E+01    0.321E+00
DAV:   2    -0.422069649873E+03    0.88379E-01   -0.60772E-01  8296   0.872E+00    0.227E+00
DAV:   3    -0.422062262548E+03    0.73873E-02   -0.10485E-01  8432   0.240E+00    0.158E+00
DAV:   4    -0.422059703849E+03    0.25587E-02   -0.31630E-02  8480   0.183E+00    0.631E-01
DAV:   5    -0.422055515885E+03    0.41880E-02   -0.98469E-03  8464   0.103E+00    0.167E-01
DAV:   6    -0.422055370488E+03    0.14540E-03   -0.63254E-03  8304   0.550E-01    0.843E-02
DAV:   7    -0.422055187122E+03    0.18337E-03   -0.55664E-04  7256   0.237E-01    0.403E-02
DAV:   8    -0.422055098949E+03    0.88173E-04   -0.21623E-04  6816   0.107E-01    0.247E-02
DAV:   9    -0.422055049436E+03    0.49512E-04   -0.91337E-05  6592   0.909E-02    0.178E-02
DAV:  10    -0.422055045890E+03    0.35466E-05   -0.70938E-05  6240   0.512E-02    0.110E-02
DAV:  11    -0.422055043306E+03    0.25840E-05   -0.76665E-06  3520   0.319E-02
   1 F= -.42205504E+03 E0= -.42205504E+03  d E =-.274237E-60
```

This is critic2's table, with the atoms in order of atomic number. Volumes are in bohr³, each of 0.14818 Å³. The last column has the valence electrons in each basin, and the columns cp, ncp and mult, which label the sites, aren't used. Nor are Pop and Lap, the sums of the whole density and its Laplacian, which the cusps spoil.

```
* Integrated atomic properties
# Integrable properties 1 to 4
# Id   cp   ncp   Name  Z   mult     Volume            Pop             Lap          electrons
  1    1    1      F    9   --   1.17019932E+02  9.81630064E+00 -2.13304114E-02  7.77345488E+00
  2    2    2      F    9   --   1.11828236E+02  9.79203661E+00  2.95790372E-01  7.77189234E+00
  3    3    3      F    9   --   1.30530797E+02  9.76558084E+00  1.82401269E-01  7.76842045E+00
  4    4    4      F    9   --   1.14678311E+02  9.70678406E+00 -1.50254409E-01  7.76200429E+00
  5    5    5      F    9   --   1.12620088E+02  9.70469319E+00 -1.22822242E-01  7.76968294E+00
  6    6    6      F    9   --   1.15441770E+02  9.78462851E+00  4.71452229E-02  7.76770375E+00
  7    7    7      F    9   --   1.08688666E+02  9.75426802E+00 -5.45178976E-01  7.73528442E+00
  8    8    8      F    9   --   1.17263835E+02  9.81292228E+00  4.60057509E-02  7.76167091E+00
  9    9    9      F    9   --   1.25152535E+02  9.90210196E+00 -2.11297348E+00  7.79671132E+00
  10   10   10     F    9   --   1.36499043E+02  9.71601569E+00 -1.70061396E-01  7.76718851E+00
  11   11   11     F    9   --   1.08202413E+02  9.71766579E+00  2.13410328E+00  7.72561268E+00
  12   12   12     F    9   --   1.13220856E+02  9.71322769E+00 -2.62560000E-01  7.77529892E+00
  13   13   13     Cs   55  --   2.32924935E+02  5.37501830E+01 -4.97765215E-01  8.06617310E+00
  14   14   14     Cs   55  --   2.32537428E+02  5.90910403E+01 -2.48347821E+00  8.06670245E+00
  15   15   15     Cs   55  --   2.67031921E+02  5.22845471E+01 -7.58589934E-01  8.09015148E+00
  16   16   16     Cs   55  --   2.60639819E+02  5.14754973E+01  2.09366014E-01  8.07571494E+00
  17   17   17     Po   84  --   2.69337564E+02  8.12742123E+01 -1.05427007E-01  1.73613548E+01
  18   18   18     Po   84  --   3.66224925E+02  8.56381643E+01  7.61622978E-01  1.82909602E+01
  19   19   19     Po   84  --   1.18505541E+02  7.85713403E+01  1.01865450E+00  1.55098499E+01
  20   20   20     Po   84  --   1.08002777E+02  7.60932977E+01  2.53535189E+00  1.53641663E+01
------------------------------------------------------------------------------------------------
  Sum                            3.26635139E+03  6.55364508E+02 -1.75686132E-11  1.91999999E+02
```

critic2 took 4.2 s, reading the grids included, with 16 threads (AMD EPYC).

The basins hold 192.000 of the cell's 192 valence electrons, and fill 484.02 of its 484.02 Å³. An atom's charge is the valence count that the calculation gives it, less the electrons N in its basin. Its radius is that of a sphere of the basin's volume.

| Site | Atoms | Fractional position | Valence | N | Charge (e) | Volume (Å³) | Radius (Å) |
| --- | --- | --- | --- | --- | --- | --- | --- |
| Cs1 | 1 | 0.487 0.527 0.755 | 9 | 8.066 | +0.934 | 34.52 | 2.02 |
| Cs2 | 1 | 0.998 0.992 0.737 | 9 | 8.067 | +0.933 | 34.46 | 2.02 |
| Cs3 | 1 | 0.503 0.915 0.458 | 9 | 8.090 | +0.910 | 39.57 | 2.11 |
| Cs4 | 1 | 0.985 0.595 0.041 | 9 | 8.076 | +0.924 | 38.62 | 2.10 |
| Po1 | 1 | 0.874 0.167 0.235 | 18 | 17.361 | +0.639 | 39.91 | 2.12 |
| Po2 | 1 | 0.466 0.342 0.258 | 18 | 18.291 | -0.291 | 54.27 | 2.35 |
| Po3 | 1 | 0.498 0.088 0.964 | 18 | 15.510 | +2.490 | 17.56 | 1.61 |
| Po4 | 1 | 0.997 0.430 0.525 | 18 | 15.364 | +2.636 | 16.00 | 1.56 |
| F1 | 1 | 0.216 0.233 0.569 | 7 | 7.774 | -0.774 | 17.34 | 1.61 |
| F2 | 1 | 0.772 0.247 0.583 | 7 | 7.772 | -0.772 | 16.57 | 1.58 |
| F3 | 1 | 0.263 0.877 0.957 | 7 | 7.768 | -0.768 | 19.34 | 1.67 |
| F4 | 1 | 0.269 0.273 0.922 | 7 | 7.762 | -0.762 | 16.99 | 1.59 |
| F5 | 1 | 0.712 0.284 0.910 | 7 | 7.770 | -0.770 | 16.69 | 1.59 |
| F6 | 1 | 0.220 0.654 0.550 | 7 | 7.768 | -0.768 | 17.11 | 1.60 |
| F7 | 1 | 0.481 0.994 0.764 | 7 | 7.735 | -0.735 | 16.11 | 1.57 |
| F8 | 1 | 0.770 0.648 0.552 | 7 | 7.762 | -0.762 | 17.38 | 1.61 |
| F9 | 1 | 0.029 0.473 0.294 | 7 | 7.797 | -0.797 | 18.55 | 1.64 |
| F10 | 1 | 0.737 0.884 0.215 | 7 | 7.767 | -0.767 | 20.23 | 1.69 |
| F11 | 1 | 0.001 0.522 0.721 | 7 | 7.726 | -0.726 | 16.03 | 1.56 |
| F12 | 1 | 0.723 0.856 0.930 | 7 | 7.775 | -0.775 | 16.78 | 1.59 |

For an error bar the charges were found again in r²SCAN with lighter settings: 500 eV, a 2×2×1 mesh, a grid of 80×90×128 points and no rVV10.

```
* Integrated atomic properties
# Integrable properties 1 to 4
# Id   cp   ncp   Name  Z   mult     Volume            Pop             Lap          electrons
  1    1    1      F    9   --   1.16798947E+02  9.90822739E+00 -1.07427746E-01  7.77317477E+00
  2    2    2      F    9   --   1.11538837E+02  9.66934257E+00  1.88527556E+00  7.77159948E+00
  3    3    3      F    9   --   1.29951578E+02  9.75438441E+00  4.94524746E-02  7.76783190E+00
  4    4    4      F    9   --   1.14378940E+02  9.66699143E+00 -6.45159491E-02  7.76102753E+00
  5    5    5      F    9   --   1.12203688E+02  9.68226227E+00  1.86302092E+00  7.76863324E+00
  6    6    6      F    9   --   1.15187066E+02  9.65820516E+00  3.96954023E-02  7.76776904E+00
  7    7    7      F    9   --   1.08639425E+02  9.60762904E+00 -2.07803008E+00  7.73449542E+00
  8    8    8      F    9   --   1.16896389E+02  9.62195084E+00  7.43054435E-01  7.76101898E+00
  9    9    9      F    9   --   1.24823357E+02  9.69211832E+00  2.38776549E+00  7.79399882E+00
  10   10   10     F    9   --   1.36962411E+02  9.68569735E+00  1.69286507E+00  7.76928407E+00
  11   11   11     F    9   --   1.08395352E+02  9.84609728E+00  7.29619888E-01  7.72559761E+00
  12   12   12     F    9   --   1.12981408E+02  1.01113291E+01 -2.24319237E+00  7.77545498E+00
  13   13   13     Cs   55  --   2.33138467E+02  5.16129667E+01 -3.79105993E-01  8.06681757E+00
  14   14   14     Cs   55  --   2.33042336E+02  5.19736857E+01 -3.79655605E+00  8.06899709E+00
  15   15   15     Cs   55  --   2.67940545E+02  5.10564317E+01  1.82333984E-01  8.09132945E+00
  16   16   16     Cs   55  --   2.61110788E+02  5.20627033E+01 -7.69307639E+00  8.07742588E+00
  17   17   17     Po   84  --   2.69004570E+02  1.51514592E+02  1.06242537E+00  1.73634691E+01
  18   18   18     Po   84  --   3.66738692E+02  8.29195394E+01  1.30326182E-01  1.82919552E+01
  19   19   19     Po   84  --   1.18478206E+02  7.82566733E+01  1.43286034E+00  1.55072172E+01
  20   20   20     Po   84  --   1.07925876E+02  7.66371765E+01  4.14426392E+00  1.53628390E+01
  21    --   --    ??   --  --   2.14515101E-01  6.80879893E-05  1.89455393E-02  6.69928828E-05
------------------------------------------------------------------------------------------------
  Sum                            3.26635139E+03  7.12938071E+02 -3.37982906E-11  1.92000003E+02
```

critic2 took 3.4 s, reading the grids included, with 16 threads (AMD EPYC).

Then they were found with those settings in the hybrid HSE06.

```
       N       E                     dE             d eps       ncg     rms          rms(c)
DAV:   1    -0.109967804728E+03   -0.10997E+03   -0.24635E+00  1180   0.980E+00    0.237E+01
DAV:   2    -0.110001495600E+03   -0.33691E-01   -0.23553E-01  1604   0.327E+00    0.204E+01
DAV:   3    -0.110000782412E+03    0.71319E-03   -0.12533E-02  1212   0.799E-01    0.165E+01
DAV:   4    -0.109999311322E+03    0.14711E-02   -0.80298E-04   584   0.328E-01    0.125E+01
DAV:   5    -0.109998602999E+03    0.70832E-03   -0.13172E-03   680   0.301E-01    0.948E+00
DAV:   6    -0.109998346264E+03    0.25674E-03   -0.12822E-03   632   0.279E-01    0.748E+00
DAV:   7    -0.109998269588E+03    0.76676E-04   -0.71038E-04   556   0.231E-01    0.575E+00
DAV:   8    -0.109998243645E+03    0.25943E-04   -0.37772E-04   480   0.210E-01    0.436E+00
DAV:   9    -0.109998248877E+03   -0.52319E-05   -0.33326E-04   480   0.179E-01    0.331E+00
DAV:  10    -0.109998267322E+03   -0.18445E-04   -0.26447E-04   480   0.180E-01    0.253E+00
DAV:  11    -0.109998290067E+03   -0.22745E-04   -0.22299E-04   480   0.144E-01    0.193E+00
DAV:  12    -0.109998311141E+03   -0.21074E-04   -0.17043E-04   480   0.145E-01    0.148E+00
DAV:  13    -0.109998328987E+03   -0.17846E-04   -0.13566E-04   480   0.112E-01    0.114E+00
DAV:  14    -0.109998343071E+03   -0.14084E-04   -0.10133E-04   480   0.111E-01
   1 F= -.10999834E+03 E0= -.10999834E+03  d E =0.000000E+00
```

```
* Integrated atomic properties
# Integrable properties 1 to 4
# Id   cp   ncp   Name  Z   mult     Volume            Pop             Lap          electrons
  1    1    1      F    9   --   1.17076930E+02  9.92007792E+00 -1.18603413E-01  7.78488202E+00
  2    2    2      F    9   --   1.11820424E+02  9.68065001E+00  5.67084374E-01  7.78261264E+00
  3    3    3      F    9   --   1.30406144E+02  9.76668319E+00  5.32036109E-02  7.78017928E+00
  4    4    4      F    9   --   1.14683019E+02  9.67830635E+00 -7.39476651E-02  7.77218621E+00
  5    5    5      F    9   --   1.12499043E+02  9.69430191E+00  1.93704606E+00  7.78044407E+00
  6    6    6      F    9   --   1.15506192E+02  9.67005199E+00  5.12854702E-02  7.77941954E+00
  7    7    7      F    9   --   1.08989966E+02  9.61856125E+00 -2.25063606E+00  7.74501250E+00
  8    8    8      F    9   --   1.17248408E+02  9.63341890E+00  6.65927837E-01  7.77228071E+00
  9    9    9      F    9   --   1.25589907E+02  9.71455068E+00  2.69179599E+00  7.81641321E+00
  10   10   10     F    9   --   1.37592390E+02  9.70122979E+00  1.78504785E+00  7.78480663E+00
  11   11   11     F    9   --   1.08687801E+02  9.85434103E+00  6.13213455E-01  7.73354756E+00
  12   12   12     F    9   --   1.13400716E+02  1.01247450E+01 -2.29693446E+00  7.78880230E+00
  13   13   13     Cs   55  --   2.32535944E+02  5.16050229E+01 -3.66183010E-01  8.05844087E+00
  14   14   14     Cs   55  --   2.32426869E+02  5.19657243E+01 -2.23867291E+00  8.06056760E+00
  15   15   15     Cs   55  --   2.67625406E+02  5.10513083E+01  2.65415800E-01  8.08647072E+00
  16   16   16     Cs   55  --   2.60542128E+02  5.20562211E+01 -7.43683857E+00  8.07135879E+00
  17   17   17     Po   84  --   2.69168474E+02  1.51505094E+02  6.38881621E-01  1.73549085E+01
  18   18   18     Po   84  --   3.67154009E+02  8.29185430E+01  1.01159262E-01  1.82917686E+01
  19   19   19     Po   84  --   1.16687117E+02  7.81988386E+01  1.51103705E+00  1.54497026E+01
  20   20   20     Po   84  --   1.06343365E+02  7.65802503E+01  3.88292167E+00  1.53060972E+01
  21    --   --    ??   --  --   3.67138297E-01  1.00073883E-04  1.77960372E-02  1.01910512E-04
------------------------------------------------------------------------------------------------
  Sum                            3.26635139E+03  7.12938021E+02 -1.98121380E-12  1.92000003E+02
```

The error bar is the root of the sum of the squares of the two changes in each element's mean. It covers the settings and the choice between these two functionals, and not the choice of how to divide space.

| Element | First run (e) | Lighter settings (e) | HSE06 (e) | ± |
| --- | --- | --- | --- | --- |
| Cs | +0.925 | +0.924 | +0.931 | 0.007 |
| Po | +1.368 | +1.369 | +1.399 | 0.031 |
| F | -0.765 | -0.764 | -0.777 | 0.013 |

Hirshfeld's rule divides space otherwise. It shares the density at each point among the atoms in proportion to their free, neutral densities, and usually gives smaller charges. Here it was applied to the smooth valence density of the first run.

```
* Integrated atomic properties
# Integrable properties 1 to 4
# Id   cp   ncp   Name  Z   mult     Volume            Pop             Lap          electrons
  1    1    1      F    9   --   7.44069862E+01  9.31812633E+00 -2.03628522E+00  7.27337264E+00
  2    2    2      F    9   --   7.30331838E+01  9.29523402E+00 -2.04060655E+00  7.27318140E+00
  3    3    3      F    9   --   7.85140916E+01  9.27312300E+00 -1.99764223E+00  7.27413210E+00
  4    4    4      F    9   --   7.40733011E+01  9.20857987E+00 -2.03923735E+00  7.26176258E+00
  5    5    5      F    9   --   7.30639877E+01  9.20566446E+00 -2.04806075E+00  7.26871751E+00
  6    6    6      F    9   --   7.37611667E+01  9.29168544E+00 -2.02824226E+00  7.27284087E+00
  7    7    7      F    9   --   7.27728356E+01  9.25732172E+00 -2.05497671E+00  7.23642776E+00
  8    8    8      F    9   --   7.43007669E+01  9.31503984E+00 -2.04689044E+00  7.26173628E+00
  9    9    9      F    9   --   7.58857778E+01  9.40180438E+00 -2.02970276E+00  7.29545204E+00
  10   10   10     F    9   --   8.20806268E+01  9.24966345E+00 -1.88960898E+00  7.29918549E+00
  11   11   11     F    9   --   7.27351584E+01  9.21477299E+00 -2.07042229E+00  7.22049363E+00
  12   12   12     F    9   --   7.33999978E+01  9.22563021E+00 -2.00205980E+00  7.28602361E+00
  13   13   13     Cs   55  --   3.13478501E+02  5.43835912E+01  2.86040478E+00  8.69646599E+00
  14   14   14     Cs   55  --   3.13545880E+02  5.97235257E+01  2.86239247E+00  8.69609025E+00
  15   15   15     Cs   55  --   3.76701528E+02  5.29085340E+01  2.43401836E+00  8.71076841E+00
  16   16   16     Cs   55  --   3.73709280E+02  5.21120183E+01  2.56103567E+00  8.70901276E+00
  17   17   17     Po   84  --   2.68972711E+02  8.15983822E+01  1.67461362E+00  1.76903385E+01
  18   18   18     Po   84  --   3.05319611E+02  8.53751683E+01 -7.99353557E-02  1.80304438E+01
  19   19   19     Po   84  --   2.12722682E+02  8.01855911E+01  5.68619223E+00  1.71374711E+01
  20   20   20     Po   84  --   2.03873320E+02  7.78210512E+01  6.28501357E+00  1.71060819E+01
------------------------------------------------------------------------------------------------
  Sum                            3.26635139E+03  6.55364508E+02 -2.11183071E-10  1.91999999E+02
```

critic2 took 12.8 s, reading the grids included, with 16 threads (AMD EPYC).

| Element | Valence | Mean N | Hirshfeld charge (e) | Bader charge (e) |
| --- | --- | --- | --- | --- |
| Cs | 9 | 8.703 | +0.297 | +0.925 |
| Po | 18 | 17.491 | +0.509 | +1.368 |
| F | 7 | 7.269 | -0.269 | -0.765 |

The nominal charges are oxidation states that were assumed with the composition, and not calculated, so they need not be this structure's. Against them the mean Bader charges are Cs +0.93 for +1 (93%), Po +1.37 for +2 (68%) and F -0.76 for -1 (76%).

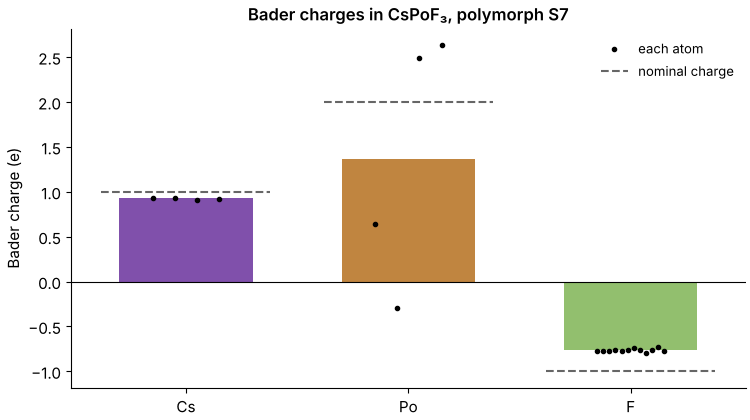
The Bader charge of each atom (dots) and each element's mean (bars), with the assumed nominal charges (dashed).

Neighbours are pairs with no third atom in the sphere that they span, and within 1.2 times either atom's nearest distance, with each distance scaled by the two covalent radii. A contact with under a fifth of the density of the densest one between the same elements is left out, as is one whose line dips twice. Along each pair's straight line the density of all electrons was interpolated, and its least value found. That lies close to the bond critical point of an unbent bond. It is low where closed shells touch, and higher where electrons are shared. Its place divides the distance into two radii.

| Pair | Distance (Å) | In the cell | Least density (e/Å³) | First radius (Å) | Second radius (Å) |
| --- | --- | --- | --- | --- | --- |
| Po4–F11 | 2.068 | 1 | 0.749 | 1.10 | 0.97 |
| Po3–F7 | 2.108 | 1 | 0.692 | 1.12 | 0.99 |
| Po3–F4 | 2.110 | 1 | 0.677 | 1.12 | 0.99 |
| Po4–F8 | 2.112 | 1 | 0.674 | 1.12 | 0.99 |
| Po4–F2 | 2.128 | 1 | 0.649 | 1.13 | 1.00 |
| Po3–F5 | 2.129 | 1 | 0.648 | 1.13 | 1.00 |
| Po4–F1 | 2.129 | 1 | 0.648 | 1.13 | 1.00 |
| Po4–F6 | 2.130 | 1 | 0.650 | 1.13 | 1.00 |
| Po3–F3 | 2.131 | 1 | 0.647 | 1.13 | 1.00 |
| Po1–F10 | 2.161 | 1 | 0.585 | 1.15 | 1.02 |
| Po3–F12 | 2.165 | 1 | 0.602 | 1.17 | 1.00 |
| Po1–F9 | 2.350 | 1 | 0.381 | 1.25 | 1.10 |
| Po1–Po2 | 2.919 | 1 | 0.390 | 1.49 | 1.43 |
| Po2–Po3 | 3.276 | 1 | 0.232 | 1.70 | 1.57 |
| Po1–Po4 | 3.361 | 1 | 0.176 | 1.75 | 1.61 |
| Cs3–F8 | 2.917 | 1 | 0.112 | 1.63 | 1.28 |
| Cs3–F6 | 2.920 | 1 | 0.112 | 1.64 | 1.28 |
| Cs4–F10 | 2.921 | 1 | 0.116 | 1.64 | 1.29 |
| Cs4–F5 | 2.946 | 1 | 0.106 | 1.65 | 1.30 |
| Cs3–F1 | 2.962 | 1 | 0.103 | 1.66 | 1.30 |
| Cs4–F12 | 2.965 | 1 | 0.102 | 1.66 | 1.30 |
| Cs4–F3 | 2.967 | 1 | 0.101 | 1.66 | 1.31 |
| Cs3–F10 | 2.976 | 1 | 0.105 | 1.67 | 1.31 |
| Cs4–F4 | 2.986 | 1 | 0.098 | 1.67 | 1.31 |
| Cs3–F2 | 3.011 | 1 | 0.093 | 1.69 | 1.32 |
| Cs1–F2 | 3.017 | 1 | 0.094 | 1.69 | 1.33 |
| Cs2–F12 | 3.033 | 1 | 0.093 | 1.70 | 1.33 |
| Cs1–F5 | 3.039 | 1 | 0.090 | 1.70 | 1.34 |
| Cs4–F9 | 3.054 | 1 | 0.088 | 1.71 | 1.34 |
| Cs2–F4 | 3.059 | 1 | 0.087 | 1.71 | 1.35 |
| Cs2–F5 | 3.068 | 1 | 0.086 | 1.72 | 1.35 |
| Cs1–F12 | 3.074 | 1 | 0.086 | 1.72 | 1.35 |
| Cs2–F1 | 3.080 | 1 | 0.083 | 1.72 | 1.36 |
| Cs1–F8 | 3.101 | 1 | 0.080 | 1.74 | 1.36 |
| Cs2–F2 | 3.101 | 1 | 0.080 | 1.74 | 1.36 |
| Cs1–F6 | 3.109 | 1 | 0.079 | 1.74 | 1.37 |
| Cs1–F1 | 3.112 | 1 | 0.078 | 1.74 | 1.37 |
| Cs2–F6 | 3.113 | 1 | 0.079 | 1.74 | 1.37 |
| Cs1–F4 | 3.134 | 1 | 0.074 | 1.76 | 1.38 |
| Cs2–F8 | 3.167 | 1 | 0.070 | 1.77 | 1.39 |
| Cs2–F7 | 3.171 | 1 | 0.069 | 1.78 | 1.40 |
| Cs2–F3 | 3.193 | 1 | 0.066 | 1.79 | 1.40 |
| Cs1–F11 | 3.201 | 1 | 0.065 | 1.79 | 1.41 |
| Cs3–F7 | 3.209 | 1 | 0.059 | 1.80 | 1.41 |
| Cs1–F3 | 3.244 | 1 | 0.061 | 1.82 | 1.43 |
| Cs1–F7 | 3.280 | 1 | 0.056 | 1.84 | 1.44 |
| Cs2–F11 | 3.290 | 1 | 0.054 | 1.84 | 1.45 |
| Cs4–F11 | 3.358 | 1 | 0.042 | 1.88 | 1.48 |
| Cs1–F11 | 3.371 | 1 | 0.045 | 1.89 | 1.48 |
| Cs2–F7 | 3.386 | 1 | 0.045 | 1.90 | 1.49 |
| Cs3–Po2 | 4.084 | 1 | 0.047 | 1.92 | 2.16 |
| Cs3–Po2 | 4.158 | 1 | 0.038 | 2.00 | 2.16 |

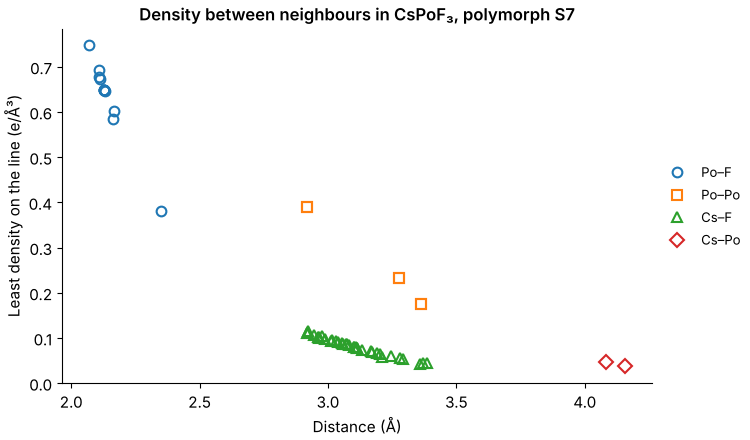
The least electron density on the straight line between each pair of neighbours, against their distance.

This is the density in e/Å³ along the densest contact of each pair of elements, against the share of the way from the first atom to the second.

| Share | Po–F, 2.07 Å | Po–Po, 2.92 Å | Cs–F, 2.92 Å | Cs–Po, 4.08 Å |
| --- | --- | --- | --- | --- |
| 0.15 | 62.5 | 21.7 | 19.5 | 4.18 |
| 0.20 | 25.1 | 8.16 | 5.21 | 1.5 |
| 0.25 | 13.1 | 2.97 | 2.1 | 0.762 |
| 0.30 | 6.35 | 1.31 | 1.22 | 0.361 |
| 0.35 | 3.1 | 0.747 | 0.743 | 0.164 |
| 0.40 | 1.64 | 0.525 | 0.434 | 0.0791 |
| 0.45 | 1.02 | 0.425 | 0.251 | 0.0501 |
| 0.50 | 0.783 | 0.391 | 0.153 | 0.0504 |
| 0.55 | 0.761 | 0.405 | 0.117 | 0.072 |
| 0.60 | 0.911 | 0.486 | 0.136 | 0.119 |
| 0.65 | 1.28 | 0.696 | 0.226 | 0.206 |
| 0.70 | 1.99 | 1.26 | 0.446 | 0.37 |
| 0.75 | 3.25 | 2.95 | 0.976 | 0.72 |
| 0.80 | 5.38 | 8.17 | 2.21 | 1.79 |
| 0.85 | 8.54 | 21.6 | 4.98 | 6.64 |

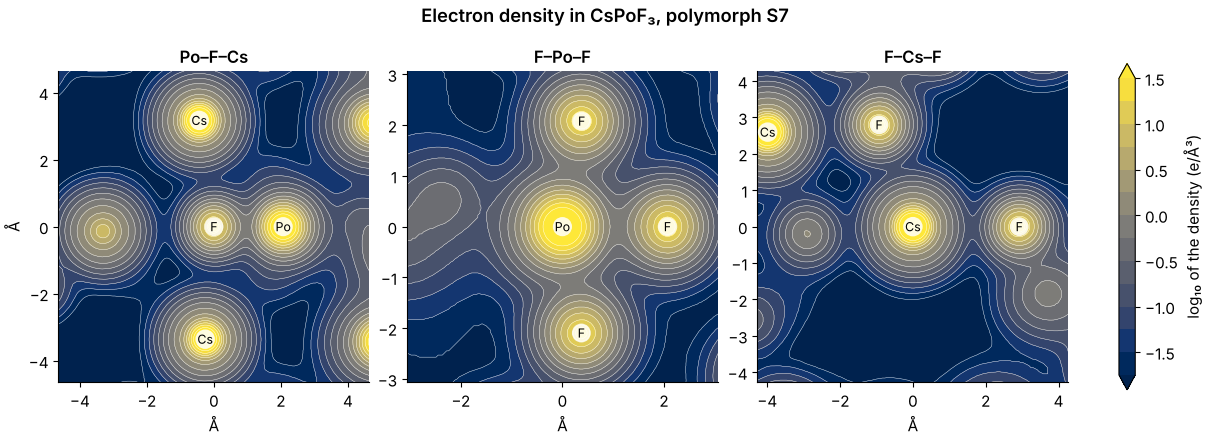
The density of all electrons in planes through Po–F–Cs, F–Po–F and F–Cs–F, with contours a quarter of a decade apart. Atoms within 0.35 Å of a plane are labelled.

The electron localisation function, ELF, is near 1 where electrons pair, 0.5 in a uniform gas, and near 0 between closed shells. It was found from the smooth valence orbitals on a grid of 40×42×64 points, so it is only qualitative near a nucleus, and means nothing inside the cores. These are its values along the same lines.

| Share | Po–F | Po–Po | Cs–F | Cs–Po |
| --- | --- | --- | --- | --- |
| 0.25 | 0.24 | 0.33 | 0.89 | 0.90 |
| 0.30 | 0.20 | 0.48 | 0.90 | 0.83 |
| 0.35 | 0.28 | 0.50 | 0.88 | 0.58 |
| 0.40 | 0.35 | 0.51 | 0.80 | 0.16 |
| 0.45 | 0.34 | 0.57 | 0.53 | 0.04 |
| 0.50 | 0.29 | 0.58 | 0.15 | 0.07 |
| 0.55 | 0.32 | 0.49 | 0.04 | 0.32 |
| 0.60 | 0.47 | 0.39 | 0.07 | 0.61 |
| 0.65 | 0.67 | 0.40 | 0.30 | 0.69 |
| 0.70 | 0.78 | 0.40 | 0.63 | 0.60 |
| 0.75 | 0.79 | 0.29 | 0.80 | 0.58 |

| Pair | Mean ELF where the density is least |
| --- | --- |
| Po–F | 0.24 |
| Po–Po | 0.42 |
| Cs–F | 0.03 |
| Cs–Po | 0.04 |

Its maxima above 0.6 that lie over 0.45 Å from every nucleus mark bonding pairs, lone pairs, or the closed outer shell of an anion or a cation. One this close to a heavy atom can lie inside its core. In a void with almost no density the function is unreliable. Those over 0.5 Å beyond the nearest atom's covalent radius aren't listed. This is the highest beside each site.

| Nearest site | ELF | Fractional position | Distance (Å) | Next nearest | Its distance (Å) |
| --- | --- | --- | --- | --- | --- |
| Cs4 | 0.91 | 0.850 0.595 0.062 | 0.91 | F10 | 2.43 |
| Cs2 | 0.91 | 0.025 0.119 0.750 | 0.90 | F4 | 2.52 |
| Cs3 | 0.91 | 0.450 0.905 0.531 | 0.87 | F6 | 2.36 |
| Cs1 | 0.91 | 0.475 0.405 0.766 | 0.90 | F4 | 2.48 |
| Po1 | 0.87 | 0.925 0.143 0.094 | 1.52 | F12 | 2.73 |
| F11 | 0.85 | 0.925 0.500 0.734 | 0.54 | Po4 | 2.24 |
| F10 | 0.85 | 0.725 0.881 0.266 | 0.55 | Po1 | 2.33 |
| F7 | 0.85 | 0.425 0.048 0.750 | 0.57 | Po3 | 2.31 |
| F4 | 0.85 | 0.225 0.286 0.969 | 0.56 | Po3 | 2.26 |
| F9 | 0.85 | 0.000 0.524 0.266 | 0.56 | Cs4 | 2.58 |
| F6 | 0.85 | 0.250 0.643 0.500 | 0.56 | Po4 | 2.29 |
| F8 | 0.85 | 0.775 0.690 0.516 | 0.54 | Po4 | 2.36 |
| F2 | 0.85 | 0.725 0.286 0.625 | 0.56 | Po4 | 2.40 |
| F5 | 0.85 | 0.725 0.262 0.859 | 0.54 | Po3 | 2.35 |
| F1 | 0.85 | 0.275 0.214 0.531 | 0.55 | Po4 | 2.39 |
| F12 | 0.85 | 0.775 0.857 0.969 | 0.54 | Po3 | 2.44 |
| F3 | 0.85 | 0.200 0.881 0.922 | 0.57 | Po3 | 2.42 |
| Po2 | 0.78 | 0.500 0.524 0.203 | 1.54 | F10 | 2.96 |

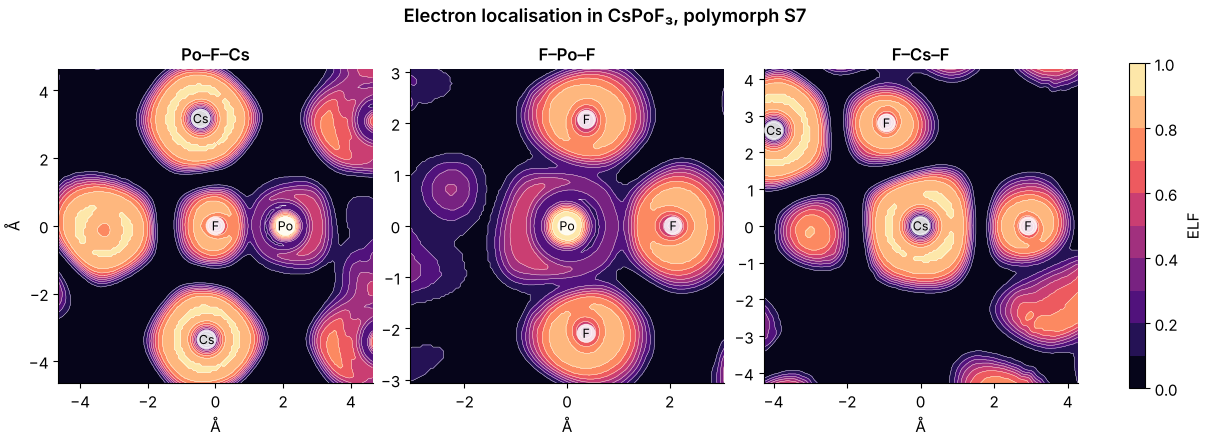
The electron localisation function of the valence electrons in planes through Po–F–Cs, F–Po–F and F–Cs–F. Atoms within 0.35 Å of a plane are labelled, and values inside their cores mean nothing. Any specks or ragged edges where the density is low are numerical noise.

VASP averages an electron's electrostatic energy in the smooth density over a small sphere round each nucleus. Between atoms of one element, a lower energy tends to bind the core electrons more tightly. It isn't a core level, which also feels exchange and correlation, and the true shape of the atom's own shells inside its sphere. So calculated core levels can split by more or less. These are VASP's values in eV, with the atoms in order of atomic number.

```
 average (electrostatic) potential at core
       1-120.9603       2-120.8829       3-120.9565       4-121.0928       5-121.0028
       6-120.9209       7-120.9809       8-121.0775       9-120.6022      10-120.4786
      11-121.1722      12-120.6743      13 -75.7989      14 -75.8137      15 -75.9208
      16 -75.8749      17 -67.4989      18 -66.1945      19 -69.3098      20 -69.3967
```

| Site | Energy at the core (eV) | Below the element's mean (eV) | Madelung potential of the Bader charges (V) | Of the nominal charges (V) |
| --- | --- | --- | --- | --- |
| Cs1 | -75.799 | -0.05 | -8.79 | -15.28 |
| Cs2 | -75.814 | -0.04 | -8.71 | -15.37 |
| Cs3 | -75.921 | +0.07 | -7.86 | -7.81 |
| Cs4 | -75.875 | +0.02 | -8.22 | -8.31 |
| Po1 | -67.499 | -0.60 | -4.65 | -6.53 |
| Po2 | -66.195 | -1.91 | +2.78 | -4.05 |
| Po3 | -69.310 | +1.21 | -20.83 | -19.90 |
| Po4 | -69.397 | +1.30 | -22.46 | -21.76 |
| F1 | -120.960 | +0.06 | +8.57 | +6.22 |
| F2 | -120.883 | -0.02 | +8.47 | +5.81 |
| F3 | -120.957 | +0.06 | +8.37 | +7.02 |
| F4 | -121.093 | +0.19 | +8.30 | +6.60 |
| F5 | -121.003 | +0.10 | +8.41 | +6.44 |
| F6 | -120.921 | +0.02 | +7.98 | +5.81 |
| F7 | -120.981 | +0.08 | +6.75 | +1.72 |
| F8 | -121.078 | +0.18 | +8.14 | +5.91 |
| F9 | -120.602 | -0.30 | +7.86 | +16.25 |
| F10 | -120.479 | -0.42 | +6.54 | +15.12 |
| F11 | -121.172 | +0.27 | +6.89 | +1.24 |
| F12 | -120.674 | -0.23 | +8.00 | +5.91 |

The Madelung potentials are Ewald sums over point charges at the other nuclei. A higher one binds electrons more tightly, but it leaves out the atom's own charge and the shapes of its neighbours, so it need not follow small shifts. Their energy, E = ½ Σ qV, is -5.45 eV per atom with the Bader charges and -5.88 with the nominal ones.

## Thermal conductivity of the lattice of polymorph S7

The potential here is PET-MAD (pet-mad-s v1.6.0), an open one that learned r²SCAN and covers these elements. It has no spin–orbit coupling, and no bar covers that. Po is given a mass of 208.98, and the heat and damage of radioactive decay are left out.

Phonons carry heat in two ways. Each mode travels as a particle until it is scattered, which gives κ = Σ c·v·v·τ/V from its heat capacity c, group velocity v and lifetime τ. Where branches lie closer together than their widths, heat also passes between them like a wave. That second part, the coherence, comes from the terms of the Green–Kubo formula that join two different branches at one wave vector, each weighted by a Lorentzian of their difference in frequency with the sum of their widths. It is negligible in simple crystals, but its share grows with temperature, and it can dominate in large or soft cells. Both need the modes' widths, and so the cubic part of the energy.

### Polymorph S7

The structure (20 atoms in the primitive cell) is at rest in the potential, and its harmonic constants come from a supercell of 240 atoms.

#### How anharmonic it is

Six supercells were drawn at each temperature from the harmonic phonons' own distribution of displacements, with zero-point motion and without modes under 0.3 THz. The measure is the rms of the force that the harmonic constants miss, over the rms of the whole force. Perturbation theory is taken here to be rough where that passes 0.4.

| T (K) | All atoms | F | Cs | Po |
| --- | --- | --- | --- | --- |
| 100 | 0.223 | 0.232 | 0.297 | 0.206 |
| 300 | 0.375 | 0.405 | 0.480 | 0.308 |
| 600 | 0.537 | 0.570 | 0.662 | 0.441 |

#### Third-order force constants

Each atom of the primitive cell was moved by ±0.03 Å along each axis, together with each atom within 6.61 Å of it, in a supercell of 120 atoms. That took 34,920 supercells. From the force F on a third atom, Φ = −[F(+,+) − F(+,−) − F(−,+) + F(−,−)]/(4h²), where h is the step. The constants were kept for the 24,974 ordered sets of three atoms, the first in the primitive cell, that all lie within that range of one another. They should not depend on the order of the three, and averaging over the orders changed them by 0.22%. They should also sum to zero over any one atom, since moving the whole crystal costs nothing. The cut-off breaks that rule slightly, and restoring it changed them by 1.04%.

#### Widths

A mode decays into two others, or merges with one, at a rate given by the golden rule, and its width is that rate over 2π. The sum runs over a mesh of 320 wave vectors, of which 162 are distinct, with tetrahedra for the conservation of energy. Natural isotopes add a width that doesn't depend on temperature. Widths here are full widths in THz, and a lifetime is τ = 1/(2π × width). These are the optical modes at Γ. The rule fails for a mode that is wider than its frequency, and overstates the isotopes' width in a flat branch. No separate long-range electric term is added to the phonons, so the splitting of longitudinal from transverse optical modes is missing at Γ and rough near it.

| Mode | THz | Width at 100 K | 300 K | 600 K | From isotopes | Lifetime at 300 K (ps) |
| --- | --- | --- | --- | --- | --- | --- |
| 4 | 0.74 | 0.0510 | 0.1571 | 0.3150 | 0.0000 | 1.01 |
| 5 | 0.87 | 0.0242 | 0.0758 | 0.1523 | 0.0000 | 2.10 |
| 6 | 1.07 | 0.0704 | 0.2195 | 0.4407 | 0.0000 | 0.725 |
| 7 | 1.11 | 0.0384 | 0.1215 | 0.2443 | 0.0000 | 1.31 |
| 8 | 1.32 | 0.0653 | 0.2028 | 0.4071 | 0.0000 | 0.785 |
| 9 | 1.41 | 0.0992 | 0.3056 | 0.6128 | 0.0000 | 0.521 |
| 10 | 1.52 | 0.0668 | 0.2095 | 0.4209 | 0.0000 | 0.760 |
| 11 | 1.60 | 0.1226 | 0.3759 | 0.7536 | 0.0000 | 0.423 |
| 12 | 1.68 | 0.0573 | 0.1801 | 0.3621 | 0.0000 | 0.884 |
| 13 | 1.73 | 0.0520 | 0.1647 | 0.3313 | 0.0000 | 0.967 |
| 14 | 1.83 | 0.0642 | 0.1999 | 0.4014 | 0.0000 | 0.796 |
| 15 | 1.89 | 0.0625 | 0.1985 | 0.3993 | 0.0000 | 0.802 |
| 16 | 1.99 | 0.0461 | 0.1476 | 0.2973 | 0.0000 | 1.08 |
| 17 | 2.04 | 0.0838 | 0.2670 | 0.5376 | 0.0000 | 0.596 |
| 18 | 2.05 | 0.0761 | 0.2458 | 0.4956 | 0.0000 | 0.647 |
| 19 | 2.09 | 0.0853 | 0.2657 | 0.5337 | 0.0000 | 0.599 |
| 20 | 2.20 | 0.0988 | 0.3103 | 0.6238 | 0.0000 | 0.513 |
| 21 | 2.27 | 0.0987 | 0.3069 | 0.6164 | 0.0000 | 0.519 |
| 22 | 2.34 | 0.1224 | 0.3773 | 0.7571 | 0.0000 | 0.422 |
| 23 | 2.36 | 0.0992 | 0.3148 | 0.6335 | 0.0000 | 0.506 |
| 24 | 2.55 | 0.1344 | 0.4213 | 0.8470 | 0.0000 | 0.378 |
| 25 | 2.67 | 0.1027 | 0.3153 | 0.6324 | 0.0000 | 0.505 |
| 26 | 2.69 | 0.1581 | 0.4874 | 0.9781 | 0.0000 | 0.327 |
| 27 | 2.87 | 0.1212 | 0.3723 | 0.7468 | 0.0000 | 0.427 |
| 28 | 2.95 | 0.1105 | 0.3371 | 0.6757 | 0.0000 | 0.472 |
| 29 | 3.12 | 0.1012 | 0.3117 | 0.6253 | 0.0000 | 0.511 |
| 30 | 3.32 | 0.0816 | 0.2506 | 0.5026 | 0.0000 | 0.635 |
| 31 | 3.47 | 0.1303 | 0.4105 | 0.8258 | 0.0000 | 0.388 |
| 32 | 3.58 | 0.1147 | 0.3460 | 0.6928 | 0.0000 | 0.460 |
| 33 | 3.68 | 0.1385 | 0.4136 | 0.8271 | 0.0000 | 0.385 |
| 34 | 3.81 | 0.1005 | 0.3015 | 0.6033 | 0.0000 | 0.528 |
| 35 | 3.92 | 0.1570 | 0.4679 | 0.9356 | 0.0000 | 0.340 |
| 36 | 4.04 | 0.0530 | 0.1600 | 0.3205 | 0.0000 | 0.995 |
| 37 | 4.64 | 0.1805 | 0.5218 | 1.0403 | 0.0000 | 0.305 |
| 38 | 4.82 | 0.1816 | 0.5198 | 1.0355 | 0.0000 | 0.306 |
| 39 | 4.83 | 0.2143 | 0.6107 | 1.2156 | 0.0000 | 0.261 |
| 40 | 5.13 | 0.1463 | 0.4193 | 0.8362 | 0.0000 | 0.380 |
| 41 | 5.18 | 0.1527 | 0.4247 | 0.8433 | 0.0000 | 0.375 |
| 42 | 5.67 | 0.1518 | 0.4128 | 0.8175 | 0.0000 | 0.386 |
| 43 | 5.88 | 0.1316 | 0.3679 | 0.7317 | 0.0000 | 0.433 |
| 44 | 6.13 | 0.1528 | 0.4195 | 0.8328 | 0.0000 | 0.379 |
| 45 | 6.36 | 0.1161 | 0.3317 | 0.6616 | 0.0000 | 0.480 |
| 46 | 6.47 | 0.0567 | 0.1540 | 0.3051 | 0.0000 | 1.03 |
| 47 | 6.57 | 0.0703 | 0.2042 | 0.4078 | 0.0000 | 0.780 |
| 48 | 6.84 | 0.0494 | 0.1401 | 0.2804 | 0.0000 | 1.14 |
| 49 | 9.74 | 0.0358 | 0.1011 | 0.2018 | 0.0000 | 1.57 |
| 50 | 11.62 | 0.0309 | 0.1020 | 0.2076 | 0.0000 | 1.56 |
| 51 | 11.62 | 0.0447 | 0.1615 | 0.3321 | 0.0000 | 0.986 |
| 52 | 11.72 | 0.0268 | 0.0880 | 0.1790 | 0.0000 | 1.81 |
| 53 | 11.85 | 0.0573 | 0.1766 | 0.3569 | 0.0000 | 0.901 |
| 54 | 12.09 | 0.0501 | 0.1696 | 0.3455 | 0.0000 | 0.938 |
| 55 | 12.22 | 0.0362 | 0.1168 | 0.2366 | 0.0000 | 1.36 |
| 56 | 12.63 | 0.0258 | 0.0757 | 0.1511 | 0.0000 | 2.10 |
| 57 | 12.69 | 0.0374 | 0.1032 | 0.2046 | 0.0000 | 1.54 |
| 58 | 12.85 | 0.0703 | 0.1913 | 0.3782 | 0.0000 | 0.832 |
| 59 | 14.02 | 0.0973 | 0.2292 | 0.4428 | 0.0000 | 0.694 |
| 60 | 14.76 | 0.2151 | 0.4815 | 0.9222 | 0.0000 | 0.331 |

Over the whole mesh at 300 K, with the branches numbered by frequency and the means weighted by heat capacity:

| Branch | Mean THz | Heat capacity (kJ/(m³ K)) | Mean speed (km/s) | Mean width (THz) | Particle conductivity (mW/(m K)) |
| --- | --- | --- | --- | --- | --- |
| 1 | 0.48 | 26.8 | 0.701 | 0.0845 | 19.1 |
| 2 | 0.62 | 27.0 | 0.726 | 0.0712 | 24.5 |
| 3 | 0.76 | 27.0 | 0.617 | 0.0830 | 19.2 |
| 4 | 0.88 | 27.1 | 0.470 | 0.0978 | 4.1 |
| 5 | 0.99 | 27.0 | 0.459 | 0.1049 | 4.6 |
| 6 | 1.12 | 27.0 | 0.414 | 0.1370 | 2.3 |
| 7 | 1.21 | 27.0 | 0.381 | 0.1531 | 2.1 |
| 8 | 1.30 | 27.0 | 0.359 | 0.1672 | 1.5 |
| 9 | 1.41 | 27.0 | 0.286 | 0.1777 | 0.9 |
| 10 | 1.48 | 27.0 | 0.264 | 0.1838 | 0.7 |
| 11 | 1.55 | 27.0 | 0.262 | 0.1816 | 0.7 |
| 12 | 1.62 | 26.9 | 0.284 | 0.1781 | 0.8 |
| 13 | 1.70 | 26.9 | 0.321 | 0.1766 | 1.0 |
| 14 | 1.77 | 26.9 | 0.283 | 0.1754 | 0.8 |
| 15 | 1.85 | 26.9 | 0.294 | 0.2154 | 0.7 |
| 16 | 1.94 | 26.9 | 0.263 | 0.2252 | 0.6 |
| 17 | 2.02 | 26.9 | 0.257 | 0.2372 | 0.5 |
| 18 | 2.09 | 26.8 | 0.226 | 0.2719 | 0.3 |
| 19 | 2.15 | 26.8 | 0.207 | 0.2604 | 0.3 |
| 20 | 2.23 | 26.8 | 0.183 | 0.2552 | 0.2 |
| 21 | 2.33 | 26.8 | 0.173 | 0.2255 | 0.2 |
| 22 | 2.41 | 26.8 | 0.204 | 0.2640 | 0.3 |
| 23 | 2.48 | 26.7 | 0.232 | 0.2952 | 0.3 |
| 24 | 2.61 | 26.7 | 0.160 | 0.3781 | 0.1 |
| 25 | 2.68 | 26.7 | 0.181 | 0.3737 | 0.1 |
| 26 | 2.77 | 26.7 | 0.227 | 0.3833 | 0.2 |
| 27 | 2.86 | 26.6 | 0.180 | 0.3648 | 0.1 |
| 28 | 2.94 | 26.6 | 0.152 | 0.3110 | 0.1 |
| 29 | 3.08 | 26.6 | 0.174 | 0.3248 | 0.2 |
| 30 | 3.24 | 26.5 | 0.159 | 0.2862 | 0.2 |
| 31 | 3.57 | 26.4 | 0.240 | 0.4063 | 0.2 |
| 32 | 3.61 | 26.4 | 0.251 | 0.3884 | 0.3 |
| 33 | 3.68 | 26.3 | 0.331 | 0.4022 | 0.4 |
| 34 | 3.89 | 26.2 | 0.281 | 0.3162 | 0.4 |
| 35 | 3.96 | 26.2 | 0.253 | 0.3497 | 0.3 |
| 36 | 4.03 | 26.2 | 0.210 | 0.3326 | 0.2 |
| 37 | 4.68 | 25.9 | 0.132 | 0.5726 | 0.1 |
| 38 | 4.83 | 25.8 | 0.112 | 0.5462 | 0.0 |
| 39 | 4.93 | 25.7 | 0.169 | 0.4895 | 0.1 |
| 40 | 5.09 | 25.7 | 0.243 | 0.4861 | 0.2 |
| 41 | 5.22 | 25.6 | 0.584 | 0.4528 | 1.3 |
| 42 | 5.43 | 25.5 | 0.467 | 0.4158 | 1.1 |
| 43 | 5.74 | 25.3 | 0.302 | 0.2557 | 0.5 |
| 44 | 5.91 | 25.2 | 0.382 | 0.3495 | 0.6 |
| 45 | 6.39 | 24.9 | 0.170 | 0.2449 | 0.2 |
| 46 | 6.58 | 24.7 | 0.231 | 0.1611 | 0.6 |
| 47 | 6.76 | 24.6 | 0.350 | 0.2320 | 0.9 |
| 48 | 7.01 | 24.4 | 0.321 | 0.2288 | 0.7 |
| 49 | 9.98 | 22.0 | 0.527 | 0.1255 | 3.5 |
| 50 | 11.58 | 20.5 | 0.183 | 0.1224 | 0.4 |
| 51 | 11.69 | 20.4 | 0.407 | 0.1221 | 1.8 |
| 52 | 11.81 | 20.3 | 0.521 | 0.1241 | 3.1 |
| 53 | 12.01 | 20.1 | 0.429 | 0.1292 | 1.8 |
| 54 | 12.13 | 20.0 | 0.415 | 0.1298 | 1.8 |
| 55 | 12.55 | 19.6 | 0.841 | 0.1327 | 6.8 |
| 56 | 12.72 | 19.4 | 0.332 | 0.1279 | 1.2 |
| 57 | 13.07 | 19.1 | 1.006 | 0.1558 | 8.3 |
| 58 | 13.28 | 18.8 | 0.899 | 0.1703 | 5.9 |
| 59 | 13.80 | 18.3 | 0.457 | 0.1688 | 1.5 |
| 60 | 14.18 | 18.0 | 1.217 | 0.2907 | 5.9 |

The heat capacity comes to 1.50 MJ/(m³ K), and the last column to 0.137 W/(m K). The mean mode moves at 0.34 km/s and has a width of 0.26 THz, against a mean spacing between branches of 14.89/60 = 0.25 THz. Weighted by the particle conductivity, the median speed is 1.06 km/s, the median lifetime 1.6 ps and the median mean free path 1.5 nm.

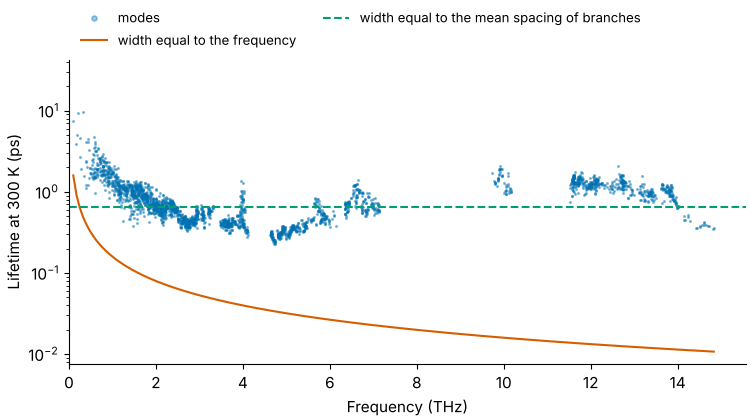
The lifetimes at 300 K of 2,500 modes of S7, picked at random from the mesh's distinct wave vectors. Modes below the dashed line overlap their neighbours, as do some above it where branches crowd. Below the solid line a mode would hardly oscillate, and none of those drawn lies there.

#### The conductivity

Conductivities are in W/(m K). x, y and z are the Cartesian axes in which the conventional cell's unit vectors are a = (−1.000, 0.001, 0.001), b = (−0.026, 1.000, 0.000), c = (0.013, 0.251, −0.968).

| T (K) | xx | yy | zz | yz | xz | xy | Mean as particles | Mean between branches | Mean in total | Width ÷ frequency, capped at 100%, mean by heat capacity |
| --- | --- | --- | --- | --- | --- | --- | --- | --- | --- | --- |
| 50 | 0.721 | 0.590 | 0.608 | 0.046 | 0.028 | −0.031 | 0.595 | 0.045 | 0.640 | 1.7% |
| 100 | 0.432 | 0.388 | 0.343 | 0.027 | 0.012 | −0.007 | 0.299 | 0.089 | 0.388 | 3.4% |
| 150 | 0.379 | 0.360 | 0.281 | 0.021 | 0.007 | 0.003 | 0.223 | 0.116 | 0.340 | 4.9% |
| 200 | 0.358 | 0.350 | 0.255 | 0.017 | 0.004 | 0.009 | 0.185 | 0.136 | 0.321 | 6.3% |
| 300 | 0.334 | 0.336 | 0.233 | 0.013 | 0.002 | 0.014 | 0.137 | 0.164 | 0.301 | 9.0% |
| 400 | 0.320 | 0.325 | 0.224 | 0.010 | 0.001 | 0.016 | 0.108 | 0.182 | 0.290 | 11.8% |
| 500 | 0.312 | 0.319 | 0.219 | 0.008 | 0.000 | 0.018 | 0.088 | 0.195 | 0.283 | 14.5% |
| 600 | 0.307 | 0.315 | 0.216 | 0.006 | 0.000 | 0.018 | 0.075 | 0.205 | 0.280 | 17.4% |
| 750 | 0.304 | 0.312 | 0.214 | 0.004 | 0.000 | 0.019 | 0.060 | 0.216 | 0.277 | 21.6% |
| 900 | 0.303 | 0.311 | 0.213 | 0.003 | −0.001 | 0.019 | 0.051 | 0.225 | 0.276 | 25.8% |

At 300 K the principal values are 0.231, 0.322 and 0.350, and the terms between branches give 54% of the mean. From 300 to 600 K the mean goes as T to the power −0.11, where particles with a classical heat capacity would give −1. The value at 50 K hangs on few modes, and is the least sure.

With the heat capacity C, the mean conductivity gives the diffusivity κ/C, which sets how fast a change of temperature spreads, and the effusivity √(κC), which sets how much heat a surface takes up.

| T (K) | κ (W/(m K)) | C (MJ/(m³ K)) | Diffusivity (mm²/s) | Effusivity (W √s/(m² K)) |
| --- | --- | --- | --- | --- |
| 100 | 0.388 | 1.09 | 0.356 | 650 |
| 300 | 0.301 | 1.50 | 0.200 | 670 |
| 600 | 0.280 | 1.59 | 0.176 | 670 |

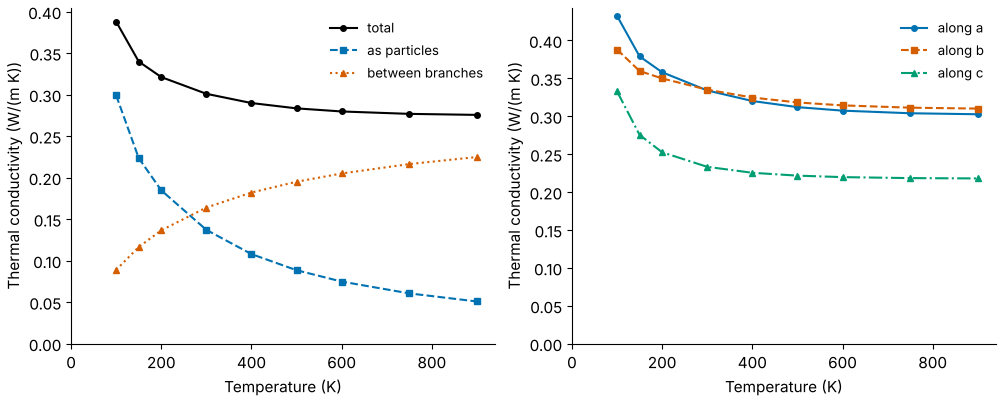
The lattice's thermal conductivity of S7, from the first run (on a mesh, with Lorentzian lines), as the mean over directions with its two parts (left), and in total along the conventional cell's axes (right).

#### Which phonons carry it

| Frequency (THz) | Particle conductivity at 300 K (mW/(m K)) |
| --- | --- |
| 0.00 to 0.75 | 60.1 |
| 0.75 to 1.49 | 18.7 |
| 1.49 to 2.24 | 6.1 |
| 2.24 to 2.98 | 1.7 |
| 2.98 to 3.73 | 1.1 |
| 3.73 to 4.47 | 1.1 |
| 4.47 to 5.22 | 0.9 |
| 5.22 to 5.96 | 2.8 |
| 5.96 to 6.71 | 1.3 |
| 6.71 to 7.45 | 1.3 |
| 7.45 to 8.20 | 0.0 |
| 8.20 to 8.94 | 0.0 |
| 8.94 to 9.69 | 0.0 |
| 9.69 to 10.43 | 3.5 |
| 10.43 to 11.18 | 0.0 |
| 11.18 to 11.92 | 5.3 |
| 11.92 to 12.67 | 10.2 |
| 12.67 to 13.41 | 14.2 |
| 13.41 to 14.16 | 5.7 |
| 14.16 to 14.90 | 3.1 |

| Mean free path up to (nm) | Share of the particle conductivity |
| --- | --- |
| 0.12 | 1.5% |
| 0.24 | 6.2% |
| 0.48 | 15.6% |
| 0.96 | 32.5% |
| 1.9 | 59.8% |
| 3.9 | 68.5% |
| 7.7 | 79.4% |
| 15 | 91.5% |

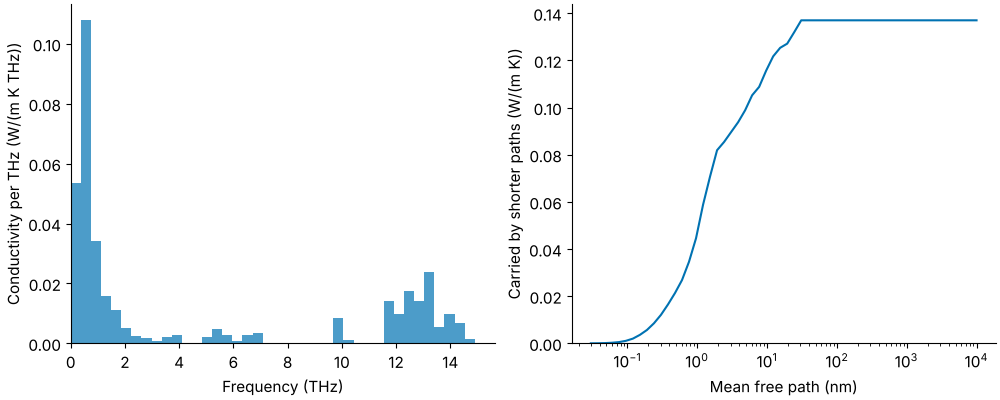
Which phonons of S7 carry the particle part of the conductivity at 300 K, by frequency (left) and accumulated over mean free path (right). Half of it comes from under 0.9 THz, and half from paths shorter than 1.5 nm.

Walls a distance L apart add a rate of about v/L to each mode. This is the mean conductivity with them, taking the terms between branches as unchanged, beside that of an isotopically pure crystal.

| T (K) | Large crystal | L = 10 nm | L = 30 nm | L = 100 nm | L = 1,000 nm | No isotopes |
| --- | --- | --- | --- | --- | --- | --- |
| 100 | 0.388 | 0.247 | 0.301 | 0.347 | 0.382 | 0.388 |
| 300 | 0.301 | 0.270 | 0.286 | 0.295 | 0.300 | 0.301 |
| 600 | 0.280 | 0.269 | 0.275 | 0.278 | 0.279 | 0.280 |

#### Convergence

At 300 K, as means over directions in W/(m K):

| Run | Wave vectors | Range of the constants (Å) | As particles | Between branches | Total |
| --- | --- | --- | --- | --- | --- |
| Main | 320 | 6.61 | 0.137 | 0.164 | 0.301 |
| Coarser mesh | 144 | 6.61 | 0.130 | 0.164 | 0.293 |
| Coarser mesh and shorter range | 144 | 5.42 | 0.141 | 0.160 | 0.301 |

The runs' differences give an error bar on the mean at 300 K. Where the finer mesh gives more, what a mesh misses is taken to go as its spacing.

| Source | Arithmetic | Change (W/(m K)) |
| --- | --- | --- |
| Mesh, carried on to an endless one | (0.301 − 0.293)/(∛(320/144) − 1) | 0.026 |
| Range of the constants | 0.301 − 0.293 | 0.008 |

The root of the sum of their squares is 0.027 W/(m K).

A finite mesh misses the longest sound waves, and relaxation times treat collisions that keep the crystal momentum as if they resisted the flow. Both tend to make the value too low, and leaving out four-phonon scattering and defects makes it too high.

### The polymorph's values

At 300 K the mean is 0.30 ± 0.03 W/(m K). That bar is the mean's alone, and covers the mesh and the range of the third-order constants, but those constants weren't tested against DFT for S7. It doesn't cover the harmonic supercell's size, four-phonon scattering, the shift of frequencies with temperature or defects, which may matter more.

At 300 K S7 conducts 0.334, 0.335 and 0.233 W/(m K) along its conventional axes a, b and c. Half of its particle part comes from mean free paths under 1.5 nm, and grains of 30 nm would bring the mean down to 0.286 W/(m K).

In S7 the modes' widths at 300 K average 9% of their frequencies, counting none as over 100%, and modes wider than their frequency hold 0.0% of the heat capacity. The theory takes the widths to be small, so the value is far rougher than its bar. For these phonons DFT's structure of S7 was relaxed afresh in PET-MAD, which changed it by 5.3% in volume and up to 1.05 Å in an atom's place. The phonons are those of the result, which can differ from the search's structure too. With the force constants interpolated between the supercell's own wave vectors, S7 has imaginary modes down to 0.11i THz, which are left out of any sum that meets them. At q = (1/17, −2/17, 1/17) in the conventional cell's reciprocal axes, interpolation gives 0.11i THz, and a supercell that holds that wave vector gives 0.24 THz. So that mode is an artefact of the interpolation. In S7 54% of the rms force at 600 K isn't harmonic, so its values at that temperature and above are rough. For Cs in S7 48% of the rms force isn't harmonic at 300 K, so that element's motion is rough from there. No separate long-range electric term is added to the phonons, so the splitting of longitudinal from transverse optical modes is missing at Γ and rough near it. The values are for a perfect crystal, and assume that the phase survives at each temperature.

Further known sources of error: the Lorentzian lines, which overstate the terms between branches.

## Powder patterns and thermal motion of polymorph S7

DFT here is VASP in r²SCAN+rVV10.

The potential here is PET-MAD (pet-mad-s v1.6.0), an open one that learned r²SCAN and covers these elements. It has no spin–orbit coupling, and no bar covers that. Po is given a mass of 208.98, and the heat and damage of radioactive decay are left out.

A powder pattern is how a laboratory would recognise the phase. The lines' places follow from the cell by Bragg's law, λ = 2d sin θ, and their strengths from the structure factor F = Σ f·exp(−2π² g·U·g)·exp(2πi g·r), summed over the atoms. Here g is the reciprocal vector of length 1/d, r an atom's place, U its tensor of mean square displacements, and f its scattering strength. For X-rays f starts at the atomic number and falls with sin θ/λ, and for neutrons it's a fixed length, which doesn't grow with the atomic number. Both come from standard tables for neutral, natural atoms. The wavelength is set to λ = 1.5406 Å (copper Kα₁) throughout.

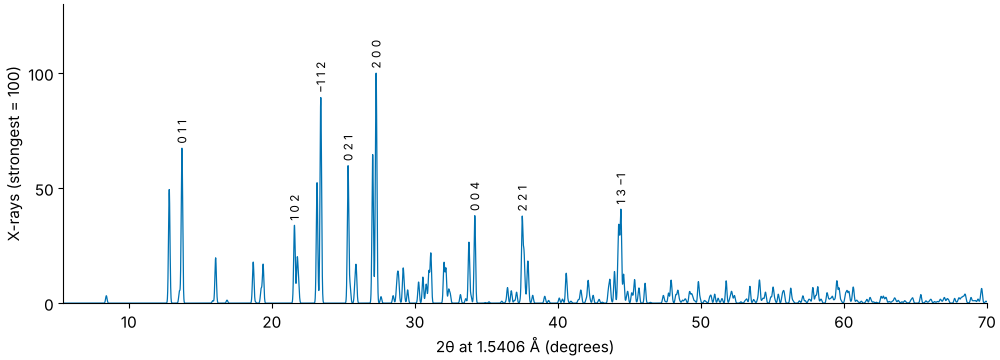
The calculated powder pattern of S7, for X-rays. Lines are given a full width of 0.12°, and some strong peaks are labelled, in the conventional cell of S7, by the reflection that adds the most at their top.

### Polymorph S7

DFT's static cell, in P1, has a = 6.533, b = 7.069 and c = 10.746 Å, with α = 77.3°, β = 89.2° and γ = 89.9°. No thermal expansion could be calculated for it, so that cell is used, and a warm sample's lines would shift.

#### Thermal motion

An atom of mass m has U = Σ E·e·e*/(m·ω²), averaged over the mesh's wave vectors and summed over the branches, where E is a mode's energy with its zero-point part and e the atom's part of its eigenvector. These come from PET-MAD's harmonic phonons, on a mesh of 12×12×6. A finite mesh misses a little of the longest waves' motion. At 300 K the distinct sites have the following, in Å², with B = 8π²U for the mean.

| Element and Wyckoff letter | x | y | z | Least U | Middle | Greatest | Mean U | B |
| --- | --- | --- | --- | --- | --- | --- | --- | --- |
| F a | 0.7841 | 0.2334 | 0.4308 | 0.0253 | 0.0408 | 0.0431 | 0.0364 | 2.88 |
| F a | 0.2282 | 0.2475 | 0.4173 | 0.0272 | 0.0422 | 0.0469 | 0.0388 | 3.06 |
| F a | 0.7371 | 0.8767 | 0.0430 | 0.0214 | 0.0504 | 0.0567 | 0.0428 | 3.38 |
| F a | 0.7312 | 0.2730 | 0.0780 | 0.0230 | 0.0428 | 0.0449 | 0.0369 | 2.91 |
| F a | 0.2879 | 0.2839 | 0.0900 | 0.0222 | 0.0378 | 0.0420 | 0.0340 | 2.69 |
| F a | 0.7796 | 0.6538 | 0.4500 | 0.0266 | 0.0431 | 0.0504 | 0.0401 | 3.16 |
| F a | 0.5191 | 0.9937 | 0.2361 | 0.0223 | 0.0356 | 0.0465 | 0.0348 | 2.75 |
| F a | 0.2302 | 0.6483 | 0.4479 | 0.0248 | 0.0465 | 0.0489 | 0.0401 | 3.17 |
| F a | 0.9709 | 0.4734 | 0.7055 | 0.0288 | 0.0470 | 0.0804 | 0.0521 | 4.11 |
| F a | 0.2626 | 0.8836 | 0.7849 | 0.0344 | 0.0459 | 0.1213 | 0.0672 | 5.31 |
| F a | 0.9993 | 0.5217 | 0.2790 | 0.0251 | 0.0365 | 0.0486 | 0.0367 | 2.90 |
| F a | 0.2774 | 0.8560 | 0.0703 | 0.0227 | 0.0447 | 0.0494 | 0.0389 | 3.07 |
| Cs a | 0.5131 | 0.5270 | 0.2450 | 0.0240 | 0.0265 | 0.0289 | 0.0265 | 2.09 |
| Cs a | 0.0020 | 0.9920 | 0.2625 | 0.0247 | 0.0269 | 0.0308 | 0.0275 | 2.17 |
| Cs a | 0.4971 | 0.9150 | 0.5417 | 0.0248 | 0.0349 | 0.0526 | 0.0374 | 2.96 |
| Cs a | 0.0152 | 0.5951 | 0.9594 | 0.0217 | 0.0278 | 0.0383 | 0.0293 | 2.31 |
| Po a | 0.1263 | 0.1672 | 0.7651 | 0.0206 | 0.0267 | 0.0456 | 0.0310 | 2.45 |
| Po a | 0.5337 | 0.3415 | 0.7423 | 0.0213 | 0.0267 | 0.0360 | 0.0280 | 2.21 |
| Po a | 0.5016 | 0.0875 | 0.0363 | 0.0190 | 0.0211 | 0.0218 | 0.0206 | 1.63 |
| Po a | 0.0035 | 0.4298 | 0.4755 | 0.0212 | 0.0219 | 0.0272 | 0.0234 | 1.85 |

| T (K) | Mean U of F | Mean U of Cs | Mean U of Po |
| --- | --- | --- | --- |
| 0 | 0.0065 | 0.0026 | 0.0017 |
| 100 | 0.0154 | 0.0103 | 0.0087 |
| 200 | 0.0283 | 0.0202 | 0.0172 |
| 300 | 0.0416 | 0.0302 | 0.0258 |
| 400 | 0.0550 | 0.0402 | 0.0343 |
| 600 | 0.0821 | 0.0602 | 0.0514 |
| 900 | 0.1229 | 0.0902 | 0.0771 |

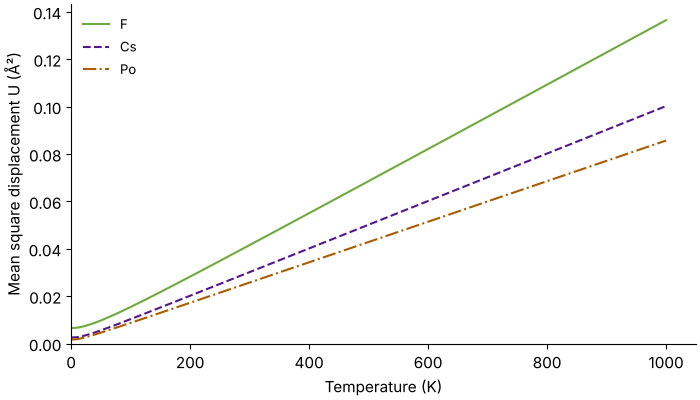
The harmonic mean square displacement along one direction in S7, averaged over directions and over each element's atoms. What remains at 0 K is zero-point motion.

#### The strongest X-ray line, worked through

For −1 1 2, d = 3.7954 Å, so 2θ = 23.42° and sin θ/λ = 0.1317 per Å. Each element's sum is over its atoms in the calculated cell of 20, and holds their phases and thermal factors.

| Element | f (electrons) | Sum, real part | Imaginary part |
| --- | --- | --- | --- |
| F | 7.85 | 2.972 | 0.576 |
| Cs | 48.52 | −3.838 | −0.116 |
| Po | 76.70 | −2.331 | 0.366 |

Adding f times each sum gives |F| = 342.8 electrons. The line's strength is |F|² times the number of equivalent reflections, 2, times the Lorentz and polarisation factor (1 + cos²2θ)/(sin²θ·cos θ) = 45.7.

#### Lines

From 2θ = 3.1° to 70°, 231 distinct reflections reach 1% of the strongest for X-rays. These are the 150 strongest. Reflections that overlap are listed apart.

| h k l | d (Å) | 2θ (°) | Equivalents | X-ray F (electrons) | X-ray strength (strongest = 100) |
| --- | --- | --- | --- | --- | --- |
| 0 0 1 | 10.4803 | 8.43 | 2 | 24.8 | 4.2 |
| 0 1 0 | 6.8950 | 12.83 | 2 | 148.5 | 64.6 |
| 1 0 0 | 6.5327 | 13.54 | 2 | 50.8 | 6.8 |
| 0 1 1 | 6.4502 | 13.72 | 2 | 185.7 | 88.2 |
| 1 0 −1 | 5.5097 | 16.07 | 2 | 118.0 | 25.8 |
| 1 −1 0 | 4.7458 | 18.68 | 2 | 80.4 | 8.8 |
| 1 1 0 | 4.7386 | 18.71 | 2 | 106.6 | 15.4 |
| 1 1 1 | 4.6063 | 19.25 | 2 | 78.8 | 7.9 |
| −1 1 1 | 4.5736 | 19.39 | 2 | 132.2 | 22.0 |
| 1 0 2 | 4.1156 | 21.58 | 2 | 177.5 | 31.8 |
| 1 −1 1 | 4.1099 | 21.61 | 2 | 118.4 | 14.1 |
| 1 1 −1 | 4.0775 | 21.78 | 2 | 156.6 | 24.3 |
| 1 0 −2 | 4.0602 | 21.87 | 2 | 100.4 | 9.9 |
| 1 1 2 | 3.8367 | 23.16 | 2 | 280.5 | 68.5 |
| −1 1 2 | 3.7954 | 23.42 | 2 | 342.8 | 100.0 |
| 0 1 −2 | 3.7889 | 23.46 | 2 | 162.4 | 22.4 |
| 0 2 1 | 3.5129 | 25.33 | 2 | 328.8 | 78.0 |
| 0 0 3 | 3.4934 | 25.48 | 2 | 117.3 | 9.8 |
| 0 2 0 | 3.4475 | 25.82 | 2 | 128.2 | 11.4 |
| 0 1 3 | 3.4368 | 25.90 | 2 | 161.6 | 18.0 |
| 1 −1 2 | 3.2931 | 27.06 | 2 | 366.8 | 84.5 |
| 2 0 0 | 3.2663 | 27.28 | 2 | 362.9 | 81.3 |
| 1 1 −2 | 3.2622 | 27.32 | 2 | 305.6 | 57.5 |
| 0 2 2 | 3.2251 | 27.64 | 2 | 78.4 | 3.7 |
| 2 0 1 | 3.1308 | 28.49 | 2 | 87.0 | 4.3 |
| 2 0 −1 | 3.1062 | 28.72 | 2 | 97.6 | 5.3 |
| 1 0 3 | 3.0985 | 28.79 | 2 | 111.0 | 6.8 |
| 1 2 1 | 3.0979 | 28.80 | 2 | 100.7 | 5.6 |
| −1 2 1 | 3.0899 | 28.87 | 2 | 145.9 | 11.6 |
| 1 1 3 | 3.0579 | 29.18 | 2 | 180.8 | 17.5 |
| 1 −2 0 | 3.0509 | 29.25 | 2 | 97.8 | 5.1 |
| −1 1 3 | 3.0255 | 29.50 | 2 | 120.2 | 7.5 |
| 2 −1 0 | 2.9536 | 30.24 | 2 | 65.1 | 2.1 |
| 2 1 0 | 2.9501 | 30.27 | 2 | 144.5 | 10.3 |
| 2 1 1 | 2.9224 | 30.57 | 2 | 174.9 | 14.8 |
| −2 1 1 | 2.9057 | 30.75 | 2 | 70.2 | 2.4 |
| 1 2 2 | 2.9001 | 30.81 | 2 | 141.4 | 9.5 |
| −1 2 2 | 2.8837 | 30.99 | 2 | 194.3 | 17.8 |
| 0 1 −3 | 2.8714 | 31.12 | 2 | 245.7 | 28.1 |
| 1 −2 1 | 2.7913 | 32.04 | 2 | 212.9 | 19.8 |
| 2 0 2 | 2.7894 | 32.06 | 2 | 82.3 | 3.0 |
| 1 2 −1 | 2.7797 | 32.18 | 2 | 202.3 | 17.7 |
| 2 1 −1 | 2.7638 | 32.37 | 2 | 131.9 | 7.4 |
| 2 0 −2 | 2.7548 | 32.47 | 2 | 108.7 | 5.0 |
| 2 1 2 | 2.6969 | 33.19 | 2 | 109.5 | 4.9 |
| −2 1 2 | 2.6682 | 33.56 | 2 | 79.7 | 2.5 |
| 0 1 4 | 2.6510 | 33.78 | 2 | 297.8 | 34.6 |
| 1 −1 3 | 2.6404 | 33.92 | 2 | 103.1 | 4.1 |
| 0 0 4 | 2.6201 | 34.19 | 2 | 357.8 | 48.6 |
| 2 1 −2 | 2.4608 | 36.48 | 2 | 163.2 | 8.8 |
| 1 −2 2 | 2.4437 | 36.75 | 2 | 108.3 | 3.8 |
| 1 0 4 | 2.4435 | 36.75 | 2 | 94.1 | 2.9 |
| 1 0 −4 | 2.4202 | 37.12 | 2 | 140.2 | 6.2 |
| 2 2 1 | 2.3958 | 37.51 | 2 | 391.8 | 47.6 |
| −2 2 1 | 2.3884 | 37.63 | 2 | 294.3 | 26.7 |
| 2 1 3 | 2.3830 | 37.72 | 2 | 136.8 | 5.7 |
| 2 −2 0 | 2.3729 | 37.89 | 2 | 235.7 | 16.9 |
| 2 0 −3 | 2.3696 | 37.94 | 2 | 99.9 | 3.0 |
| 2 2 0 | 2.3693 | 37.95 | 2 | 163.4 | 8.1 |
| −2 1 3 | 2.3525 | 38.23 | 2 | 86.6 | 2.2 |
| 0 2 4 | 2.3506 | 38.26 | 2 | 90.3 | 2.4 |
| 2 2 2 | 2.3032 | 39.08 | 2 | 109.9 | 3.4 |
| 2 −2 1 | 2.2468 | 40.10 | 2 | 104.5 | 2.9 |
| 2 2 −1 | 2.2346 | 40.33 | 2 | 92.9 | 2.3 |
| 0 2 −3 | 2.2211 | 40.58 | 2 | 246.5 | 15.8 |
| 2 −1 3 | 2.1696 | 41.59 | 2 | 122.3 | 3.7 |
| 2 1 −3 | 2.1438 | 42.12 | 2 | 220.7 | 11.7 |
| 3 0 1 | 2.1379 | 42.24 | 2 | 98.4 | 2.3 |
| 2 2 3 | 2.1271 | 42.46 | 2 | 102.8 | 2.5 |
| 3 0 −1 | 2.1262 | 42.48 | 2 | 92.9 | 2.0 |
| 3 −1 0 | 2.0774 | 43.53 | 2 | 150.0 | 5.0 |
| 3 1 0 | 2.0756 | 43.57 | 2 | 113.6 | 2.9 |
| 2 1 4 | 2.0721 | 43.65 | 2 | 232.8 | 12.0 |
| −3 1 1 | 2.0587 | 43.95 | 2 | 110.3 | 2.7 |
| 2 0 4 | 2.0578 | 43.97 | 2 | 265.8 | 15.4 |
| 1 3 3 | 2.0466 | 44.22 | 2 | 319.6 | 22.0 |
| −2 1 4 | 2.0450 | 44.26 | 2 | 215.1 | 9.9 |
| 1 −3 1 | 2.0431 | 44.30 | 2 | 339.2 | 24.6 |
| 2 2 −2 | 2.0387 | 44.40 | 2 | 113.4 | 2.7 |
| −1 3 3 | 2.0380 | 44.42 | 2 | 329.8 | 23.1 |
| 1 3 −1 | 2.0380 | 44.42 | 2 | 346.9 | 25.6 |
| 2 0 −4 | 2.0301 | 44.60 | 2 | 277.6 | 16.2 |
| 3 0 2 | 2.0208 | 44.81 | 2 | 112.4 | 2.6 |
| 3 −1 1 | 2.0174 | 44.90 | 2 | 167.5 | 5.8 |
| 3 1 −1 | 2.0058 | 45.17 | 2 | 164.6 | 5.5 |
| 3 0 −2 | 2.0010 | 45.28 | 2 | 116.0 | 2.7 |
| 0 2 5 | 1.9972 | 45.37 | 2 | 251.5 | 12.8 |
| 3 1 2 | 1.9846 | 45.68 | 2 | 202.9 | 8.2 |
| −3 1 2 | 1.9673 | 46.10 | 2 | 240.5 | 11.3 |
| 1 2 5 | 1.9165 | 47.40 | 2 | 131.5 | 3.2 |
| −1 2 5 | 1.9033 | 47.75 | 2 | 177.8 | 5.7 |
| 3 −1 2 | 1.8969 | 47.92 | 2 | 247.5 | 11.0 |
| 0 2 −4 | 1.8944 | 47.98 | 2 | 114.0 | 2.3 |
| 2 3 2 | 1.8844 | 48.26 | 2 | 139.0 | 3.4 |
| 3 1 −2 | 1.8792 | 48.40 | 2 | 177.2 | 5.5 |
| 3 1 3 | 1.8502 | 49.21 | 2 | 174.8 | 5.2 |
| −3 2 1 | 1.8482 | 49.26 | 2 | 113.1 | 2.2 |
| 2 −2 3 | 1.8451 | 49.35 | 2 | 156.6 | 4.1 |
| 3 −2 0 | 1.8423 | 49.43 | 2 | 122.6 | 2.5 |
| −3 1 3 | 1.8288 | 49.82 | 2 | 160.9 | 4.2 |
| 2 2 −3 | 1.8284 | 49.83 | 2 | 218.8 | 7.8 |
| −3 2 2 | 1.7988 | 50.71 | 2 | 147.0 | 3.4 |
| −2 3 3 | 1.7901 | 50.98 | 2 | 159.3 | 4.0 |
| 3 −2 1 | 1.7825 | 51.21 | 2 | 132.8 | 2.7 |
| 3 2 −1 | 1.7734 | 51.49 | 2 | 122.1 | 2.3 |
| 0 4 1 | 1.7643 | 51.77 | 2 | 290.7 | 12.7 |
| 0 4 2 | 1.7564 | 52.02 | 2 | 121.8 | 2.2 |
| 0 3 5 | 1.7531 | 52.13 | 2 | 148.2 | 3.2 |
| 0 3 −3 | 1.7509 | 52.20 | 2 | 148.9 | 3.3 |
| 0 0 6 | 1.7467 | 52.34 | 2 | 143.8 | 3.0 |
| −1 1 6 | 1.7201 | 53.21 | 2 | 121.0 | 2.1 |
| 2 2 5 | 1.7133 | 53.43 | 2 | 261.4 | 9.6 |
| −2 2 5 | 1.6946 | 54.07 | 2 | 174.8 | 4.2 |
| 1 0 6 | 1.6933 | 54.12 | 2 | 250.2 | 8.5 |
| 3 0 4 | 1.6862 | 54.36 | 2 | 125.0 | 2.1 |
| 1 0 −6 | 1.6816 | 54.52 | 2 | 191.7 | 4.9 |
| 1 −4 0 | 1.6673 | 55.03 | 2 | 124.6 | 2.0 |
| 1 2 6 | 1.6672 | 55.04 | 2 | 160.6 | 3.4 |
| 1 4 0 | 1.6661 | 55.08 | 2 | 182.5 | 4.3 |
| −1 2 6 | 1.6566 | 55.42 | 2 | 198.7 | 5.1 |
| 1 4 3 | 1.6490 | 55.69 | 2 | 183.6 | 4.3 |
| 2 −2 4 | 1.6465 | 55.79 | 2 | 178.0 | 4.0 |
| −1 4 3 | 1.6448 | 55.85 | 2 | 156.6 | 3.1 |
| 4 0 0 | 1.6332 | 56.28 | 2 | 253.9 | 8.0 |
| 0 1 −6 | 1.6108 | 57.14 | 2 | 159.4 | 3.1 |
| 1 −2 5 | 1.5930 | 57.83 | 2 | 270.8 | 8.6 |
| −3 2 4 | 1.5884 | 58.02 | 2 | 140.4 | 2.3 |
| 1 2 −5 | 1.5844 | 58.18 | 2 | 272.8 | 8.6 |
| 1 −1 6 | 1.5687 | 58.82 | 2 | 194.5 | 4.3 |
| 1 1 −6 | 1.5592 | 59.21 | 2 | 161.8 | 2.9 |
| 2 4 1 | 1.5529 | 59.48 | 2 | 176.1 | 3.4 |
| −2 4 1 | 1.5518 | 59.52 | 2 | 233.4 | 6.0 |
| 2 3 5 | 1.5515 | 59.54 | 2 | 177.1 | 3.4 |
| 2 4 2 | 1.5490 | 59.64 | 2 | 145.3 | 2.3 |
| 2 −3 3 | 1.5484 | 59.67 | 2 | 192.2 | 4.0 |
| 2 3 −3 | 1.5380 | 60.11 | 2 | 148.0 | 2.3 |
| 3 3 3 | 1.5354 | 60.22 | 2 | 208.9 | 4.7 |
| 3 −3 1 | 1.5325 | 60.35 | 2 | 226.4 | 5.4 |
| 3 3 −1 | 1.5260 | 60.63 | 2 | 225.8 | 5.4 |
| −3 3 3 | 1.5245 | 60.70 | 2 | 199.8 | 4.2 |
| 4 2 1 | 1.4827 | 62.60 | 2 | 181.9 | 3.2 |
| −4 2 1 | 1.4792 | 62.77 | 2 | 193.5 | 3.6 |
| 4 2 0 | 1.4751 | 62.96 | 2 | 170.1 | 2.8 |
| 0 4 −3 | 1.4260 | 65.39 | 2 | 219.2 | 4.3 |
| 4 0 4 | 1.3947 | 67.05 | 2 | 160.4 | 2.2 |
| 1 −3 5 | 1.3740 | 68.20 | 2 | 164.9 | 2.2 |
| 3 0 6 | 1.3719 | 68.32 | 2 | 171.4 | 2.4 |
| 1 3 −5 | 1.3683 | 68.52 | 2 | 175.9 | 2.5 |
| 1 −5 0 | 1.3497 | 69.60 | 2 | 173.0 | 2.3 |
| 1 5 0 | 1.3488 | 69.65 | 2 | 209.1 | 3.4 |

### Limits

As a test, six supercells were drawn from the harmonic phonons' own distribution of displacements, with zero-point motion. This is the rms force that the harmonic constants miss in them, as a share of the whole, at the first of 100, 300 and 600 K where it passes 40%. A large share need not shift an element's mean frequency much.

| T (K) | All atoms of S7 | F | Cs | Po |
| --- | --- | --- | --- | --- |
| 300 | 38% | 41% | 48% | 31% |
| 600 | 54% | 57% | 66% | 44% |

Texture, absorption, anomalous scattering and diffuse scattering are left out. The peaks' angles have no error bar, since PET-MAD's relaxed structure is too far from DFT's for their lines to be compared. No thermal expansion could be calculated for S7, so its cell is the static one, and a warm sample's lines would shift. For these phonons DFT's structure of S7 was relaxed afresh in PET-MAD, which changed it by 5.3% in volume and up to 1.05 Å in an atom's place. Only the thermal motion and expansion come from the result, which can differ from the search's structure too. With the force constants interpolated between the supercell's own wave vectors, S7 has imaginary modes down to 0.11i THz, which are left out of any sum that meets them. At q = (1/17, −2/17, 1/17) in the conventional cell's reciprocal axes, interpolation gives 0.11i THz, and a supercell that holds that wave vector gives 0.24 THz. So that mode is an artefact of the interpolation. In S7 54% of the rms force at 600 K isn't harmonic, so its values at that temperature and above are rough. For Cs in S7 48% of the rms force isn't harmonic at 300 K, so that element's motion is rough from there. No separate long-range electric term is added to the phonons, so the splitting of longitudinal from transverse optical modes is missing at Γ and rough near it. No neutron scattering length is tabulated for Po in pymatgen, so there is no neutron pattern.

## Local structure and the atoms' vibrations of polymorph S7

The potential here is PET-MAD (pet-mad-s v1.6.0), an open one that learned r²SCAN and covers these elements. It has no spin–orbit coupling, and no bar covers that. Po is given a mass of 208.98, and the heat and damage of radioactive decay are left out.

Total scattering and X-ray absorption fine structure see distances between atoms, blurred by vibration. Neighbours tend to move together, so the blur is less than their separate motions would give. For two atoms joined by the unit vector d, the mean square relative displacement is σ² = d·U₁·d + d·U₂·d − 2⟨(d·u₁)(d·u₂)⟩, where U is an atom's own mean square displacement and the last term is summed over all the phonons with their phases.

### Polymorph S7

The phonons are PET-MAD's, from a supercell of 240 atoms and a mesh of 12×12×6 wave vectors. Distances are those of its static structure, with no thermal expansion.

#### Near contacts

Each row is a set of contacts that symmetry makes equal, in the first shell of its two elements. Two elements are listed if their shortest distance is within 1.25 times the larger of their nearest-neighbour distances. A shell ends at the widest gap in their distances that begins within 1.35 times the shortest. σ² is in Å². The last column is the share of the two atoms' separate motion at 300 K that their moving together removes.

| Pair | Length (Å) | In the primitive cell | σ² at 20 K | σ² at 100 K | σ² at 200 K | σ² at 300 K | σ² at 450 K | σ² at 600 K | Correlation |
| --- | --- | --- | --- | --- | --- | --- | --- | --- | --- |
| Cs–F | 2.896 | 1 | 0.0062 | 0.0085 | 0.0139 | 0.0199 | 0.0292 | 0.0386 | 72% |
| Cs–F | 2.940 | 1 | 0.0055 | 0.0082 | 0.0136 | 0.0195 | 0.0287 | 0.0379 | 65% |
| Cs–F | 2.974 | 1 | 0.0055 | 0.0093 | 0.0159 | 0.0230 | 0.0339 | 0.0449 | 56% |
| Cs–F | 3.009 | 1 | 0.0073 | 0.0124 | 0.0216 | 0.0314 | 0.0465 | 0.0617 | 65% |
| Cs–F | 3.018 | 1 | 0.0058 | 0.0098 | 0.0169 | 0.0245 | 0.0361 | 0.0478 | 53% |
| Cs–F | 3.020 | 1 | 0.0060 | 0.0102 | 0.0177 | 0.0257 | 0.0379 | 0.0502 | 59% |
| Cs–F | 3.030 | 1 | 0.0068 | 0.0128 | 0.0227 | 0.0331 | 0.0490 | 0.0651 | 54% |
| Cs–F | 3.033 | 1 | 0.0081 | 0.0129 | 0.0225 | 0.0328 | 0.0486 | 0.0645 | 61% |
| Cs–F | 3.056 | 1 | 0.0063 | 0.0113 | 0.0199 | 0.0289 | 0.0427 | 0.0566 | 49% |
| Cs–F | 3.088 | 1 | 0.0076 | 0.0118 | 0.0204 | 0.0296 | 0.0437 | 0.0579 | 54% |
| Cs–F | 3.107 | 1 | 0.0074 | 0.0158 | 0.0287 | 0.0421 | 0.0626 | 0.0831 | 41% |
| Cs–F | 3.108 | 1 | 0.0068 | 0.0128 | 0.0227 | 0.0331 | 0.0490 | 0.0650 | 45% |
| Cs–F | 3.123 | 1 | 0.0081 | 0.0129 | 0.0225 | 0.0328 | 0.0485 | 0.0643 | 53% |
| Cs–F | 3.125 | 1 | 0.0084 | 0.0136 | 0.0238 | 0.0348 | 0.0515 | 0.0684 | 49% |
| Cs–F | 3.139 | 1 | 0.0088 | 0.0147 | 0.0261 | 0.0382 | 0.0566 | 0.0752 | 47% |
| Cs–F | 3.164 | 1 | 0.0089 | 0.0151 | 0.0268 | 0.0392 | 0.0581 | 0.0772 | 43% |
| Cs–F | 3.164 | 1 | 0.0092 | 0.0159 | 0.0285 | 0.0417 | 0.0620 | 0.0823 | 44% |
| Cs–F | 3.168 | 1 | 0.0086 | 0.0143 | 0.0252 | 0.0368 | 0.0546 | 0.0725 | 45% |
| Cs–F | 3.169 | 1 | 0.0088 | 0.0147 | 0.0260 | 0.0380 | 0.0563 | 0.0748 | 45% |
| Cs–F | 3.175 | 1 | 0.0086 | 0.0143 | 0.0253 | 0.0370 | 0.0548 | 0.0728 | 47% |
| Cs–F | 3.175 | 1 | 0.0093 | 0.0161 | 0.0288 | 0.0422 | 0.0627 | 0.0833 | 41% |
| Cs–F | 3.177 | 1 | 0.0094 | 0.0161 | 0.0288 | 0.0422 | 0.0626 | 0.0831 | 42% |
| Cs–F | 3.189 | 1 | 0.0096 | 0.0165 | 0.0297 | 0.0435 | 0.0646 | 0.0858 | 42% |
| Cs–F | 3.190 | 1 | 0.0091 | 0.0157 | 0.0281 | 0.0411 | 0.0610 | 0.0810 | 46% |
| Cs–F | 3.197 | 1 | 0.0084 | 0.0148 | 0.0263 | 0.0385 | 0.0572 | 0.0759 | 36% |
| Cs–F | 3.238 | 1 | 0.0100 | 0.0183 | 0.0332 | 0.0488 | 0.0725 | 0.0964 | 37% |
| Cs–F | 3.248 | 1 | 0.0085 | 0.0151 | 0.0269 | 0.0393 | 0.0583 | 0.0775 | 36% |
| Cs–F | 3.268 | 1 | 0.0106 | 0.0202 | 0.0369 | 0.0544 | 0.0809 | 0.1076 | 32% |
| Cs–F | 3.276 | 1 | 0.0107 | 0.0207 | 0.0380 | 0.0560 | 0.0834 | 0.1108 | 33% |
| Cs–F | 3.277 | 1 | 0.0088 | 0.0161 | 0.0290 | 0.0425 | 0.0631 | 0.0839 | 32% |
| Cs–F | 3.282 | 1 | 0.0097 | 0.0189 | 0.0345 | 0.0507 | 0.0754 | 0.1003 | 32% |
| Cs–F | 3.321 | 1 | 0.0098 | 0.0194 | 0.0355 | 0.0523 | 0.0778 | 0.1034 | 33% |
| Cs–F | 3.335 | 1 | 0.0091 | 0.0171 | 0.0308 | 0.0453 | 0.0673 | 0.0894 | 25% |
| Cs–F | 3.552 | 1 | 0.0111 | 0.0246 | 0.0459 | 0.0679 | 0.1012 | 0.1346 | 14% |
| Cs–F | 3.596 | 1 | 0.0112 | 0.0252 | 0.0471 | 0.0697 | 0.1039 | 0.1382 | 7% |
| Cs–F | 3.643 | 1 | 0.0135 | 0.0399 | 0.0767 | 0.1140 | 0.1704 | 0.2269 | −6% |
| Po–F | 2.113 | 1 | 0.0024 | 0.0024 | 0.0028 | 0.0034 | 0.0044 | 0.0056 | 93% |
| Po–F | 2.123 | 1 | 0.0024 | 0.0025 | 0.0028 | 0.0034 | 0.0046 | 0.0058 | 92% |
| Po–F | 2.126 | 1 | 0.0023 | 0.0024 | 0.0027 | 0.0032 | 0.0042 | 0.0054 | 94% |
| Po–F | 2.130 | 1 | 0.0023 | 0.0024 | 0.0027 | 0.0032 | 0.0042 | 0.0053 | 93% |
| Po–F | 2.135 | 1 | 0.0024 | 0.0024 | 0.0028 | 0.0034 | 0.0045 | 0.0057 | 93% |
| Po–F | 2.137 | 1 | 0.0024 | 0.0024 | 0.0028 | 0.0034 | 0.0045 | 0.0057 | 93% |
| Po–F | 2.138 | 1 | 0.0023 | 0.0024 | 0.0027 | 0.0033 | 0.0044 | 0.0055 | 93% |
| Po–F | 2.143 | 1 | 0.0024 | 0.0024 | 0.0028 | 0.0034 | 0.0045 | 0.0057 | 92% |
| Po–F | 2.145 | 1 | 0.0024 | 0.0025 | 0.0028 | 0.0034 | 0.0046 | 0.0058 | 92% |
| Po–F | 2.147 | 1 | 0.0024 | 0.0025 | 0.0029 | 0.0035 | 0.0047 | 0.0060 | 93% |
| Po–F | 2.199 | 1 | 0.0026 | 0.0026 | 0.0030 | 0.0037 | 0.0050 | 0.0063 | 96% |
| Po–F | 2.250 | 1 | 0.0030 | 0.0031 | 0.0039 | 0.0050 | 0.0068 | 0.0088 | 95% |
| Po–F | 2.822 | 1 | 0.0068 | 0.0103 | 0.0174 | 0.0251 | 0.0370 | 0.0491 | 58% |

Where a shell is narrow, a measurement sees its thermal σ² and the static variance of its lengths added together. By kind, and split at any gap of over 0.2 Å, these are:

| Pair | Contacts in the primitive cell | Mean length (Å) | Static variance (Å²) | Thermal σ² at 20 K (Å²) | At 300 K | Range of lengths (Å) | Range of σ² at 300 K |
| --- | --- | --- | --- | --- | --- | --- | --- |
| Cs–F from 2.90 Å | 33 | 3.142 | 0.0118 | 0.0082 | 0.0375 | 2.896 to 3.335 | 0.0195 to 0.0560 |
| Cs–F from 3.55 Å | 3 | 3.597 | 0.0014 | 0.0119 | 0.0839 | 3.552 to 3.643 | 0.0679 to 0.1140 |
| Po–F from 2.11 Å | 12 | 2.149 | 0.0013 | 0.0024 | 0.0035 | 2.113 to 2.250 | 0.0032 to 0.0050 |
| Po–F from 2.82 Å | 1 | 2.822 | 0.0000 | 0.0068 | 0.0251 | 2.822 to 2.822 | 0.0251 to 0.0251 |

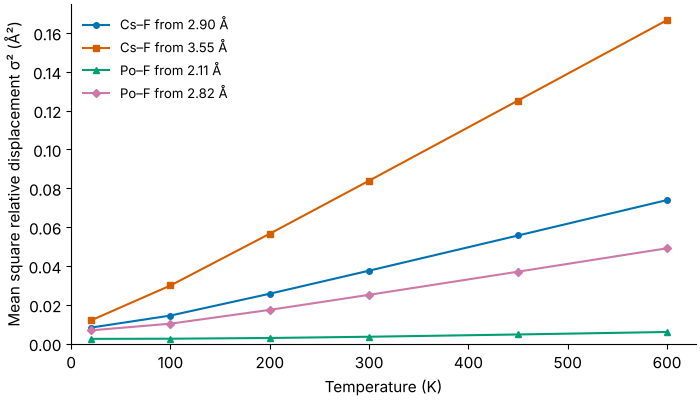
The mean σ² of each kind of near contact in S7. A stiff bond has a small value that rises slowly.

#### Pair distribution

Every pair within 13.5 Å adds a Gaussian of variance σ² at its distance. With ρᵢⱼ(r) the pairs of two elements per Å and per atom, each counted from both of its atoms, ρ the atoms per Å³ and w an element's weight, G(r) = Σ wᵢ·wⱼ·ρᵢⱼ(r)/(⟨w⟩²·r) − 4πr·ρ. Here ρ = 1/25.473. For X-rays w is taken as the atomic number. At 300 K, in 1/Å²:

| r (Å) | X-rays |
| --- | --- |
| 1.20 | −0.59 |
| 1.30 | −0.64 |
| 1.40 | −0.69 |
| 1.50 | −0.74 |
| 1.60 | −0.79 |
| 1.70 | −0.84 |
| 1.80 | −0.89 |
| 1.90 | −0.94 |
| 2.00 | −0.81 |
| 2.10 | 0.92 |
| 2.20 | 0.37 |
| 2.30 | −0.92 |
| 2.40 | −1.16 |
| 2.50 | −1.20 |
| 2.60 | −1.18 |
| 2.70 | −1.08 |
| 2.80 | −0.62 |
| 2.90 | 0.61 |
| 3.00 | −0.05 |
| 3.10 | −0.13 |
| 3.20 | 0.90 |
| 3.30 | 0.52 |
| 3.40 | −0.84 |
| 3.50 | −1.28 |
| 3.60 | −1.26 |
| 3.70 | −1.02 |
| 3.80 | −0.57 |
| 3.90 | 0.09 |
| 4.00 | 0.94 |
| 4.10 | 1.62 |
| 4.20 | 1.59 |
| 4.30 | 0.95 |
| 4.40 | 0.41 |
| 4.50 | 0.27 |
| 4.60 | 0.43 |
| 4.70 | 0.73 |
| 4.80 | 0.99 |
| 4.90 | 1.03 |
| 5.00 | 0.73 |
| 5.10 | 0.23 |
| 5.20 | −0.18 |
| 5.30 | −0.38 |
| 5.40 | −0.51 |
| 5.50 | −0.65 |
| 5.60 | −0.76 |
| 5.70 | −0.85 |
| 5.80 | −0.92 |
| 5.90 | −0.96 |
| 6.00 | −0.96 |
| 6.10 | −0.89 |
| 6.20 | −0.72 |
| 6.30 | −0.43 |
| 6.40 | −0.07 |
| 6.50 | 0.25 |
| 6.60 | 0.55 |
| 6.70 | 0.90 |
| 6.80 | 1.17 |
| 6.90 | 1.10 |
| 7.00 | 0.67 |
| 7.10 | 0.14 |
| 7.20 | −0.24 |
| 7.30 | −0.42 |
| 7.40 | −0.42 |
| 7.50 | −0.32 |
| 7.60 | −0.19 |
| 7.70 | −0.12 |
| 7.80 | −0.10 |
| 7.90 | −0.10 |
| 8.00 | −0.07 |

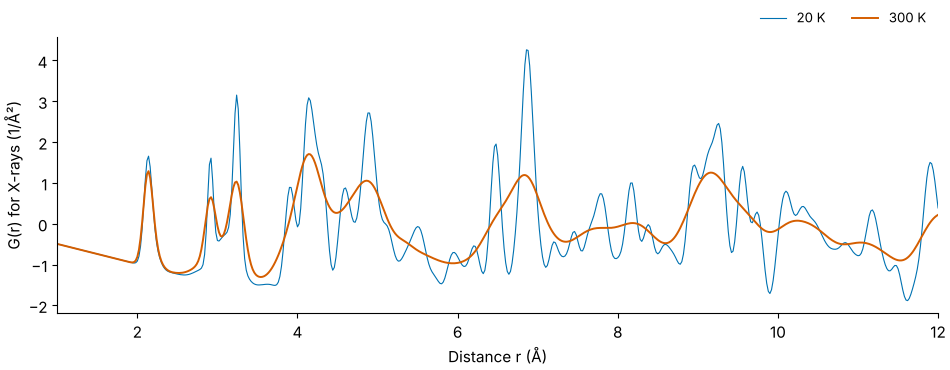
The reduced pair distribution function of S7 at 20 and 300 K, weighted for X-rays. The peaks' widths come from harmonic vibration alone, with no instrument's blur.

#### Kinetic energies and isotopes

An atom's kinetic energy K is half of its share of every mode's energy, and its mean force constant is its mass times its mean square angular frequency. K exceeds the classical 3kT/2 by an amount that, when hot, goes as the force constant over the mass, so among one element's sites the stiffest draws the heavy isotopes most. Modes too soft to count elsewhere are given their classical energy here. For a nominal isotope one unit heavier than the element's mean mass m, whether or not it has one, ln β = (K/kT − 3/2)/(m + 1), to first order in the mass. For the first site below at 300 K that is (43.882/25.852 − 1.5)/(19.00 + 1) = 9.87×10⁻³. Between two phases at equilibrium the difference of their 1000 ln β is the vibrational part of the fractionation, per thousand. In the heaviest elements the nucleus's size matters more.

| Element | Atoms | Nearest neighbour (Å) | K at 20 K (meV) | K at 300 K | K at 600 K | Force constant (N/m) | 1000 ln β at 300 K | At 600 K |
| --- | --- | --- | --- | --- | --- | --- | --- | --- |
| F | 1 | 2.130 | 21.375 | 43.882 | 80.215 | 81 | 9.87 | 2.57 |
| F | 1 | 2.126 | 21.333 | 43.918 | 80.237 | 82 | 9.94 | 2.59 |
| F | 1 | 2.143 | 20.008 | 43.556 | 80.047 | 76 | 9.24 | 2.41 |
| F | 1 | 2.137 | 20.773 | 43.687 | 80.112 | 78 | 9.49 | 2.47 |
| F | 1 | 2.138 | 21.953 | 44.017 | 80.283 | 83 | 10.13 | 2.64 |
| F | 1 | 2.135 | 20.463 | 43.623 | 80.080 | 77 | 9.37 | 2.44 |
| F | 1 | 2.123 | 22.030 | 43.976 | 80.253 | 82 | 10.05 | 2.61 |
| F | 1 | 2.147 | 19.620 | 43.270 | 79.891 | 71 | 8.69 | 2.26 |
| F | 1 | 2.250 | 18.422 | 42.380 | 79.403 | 56 | 6.97 | 1.79 |
| F | 1 | 2.199 | 18.918 | 42.883 | 79.679 | 65 | 7.94 | 2.05 |
| F | 1 | 2.113 | 22.138 | 44.047 | 80.293 | 84 | 10.19 | 2.65 |
| F | 1 | 2.145 | 20.450 | 43.585 | 80.058 | 76 | 9.30 | 2.42 |
| Cs | 1 | 3.125 | 6.114 | 39.116 | 77.726 | 36 | 0.10 | 0.02 |
| Cs | 1 | 3.088 | 5.991 | 39.103 | 77.719 | 34 | 0.09 | 0.02 |
| Cs | 1 | 3.009 | 5.344 | 39.030 | 77.682 | 27 | 0.07 | 0.02 |
| Cs | 1 | 2.896 | 6.058 | 39.125 | 77.730 | 37 | 0.10 | 0.03 |
| Po | 1 | 2.199 | 8.490 | 39.759 | 78.056 | 167 | not calculated | not calculated |
| Po | 1 | 2.822 | 6.793 | 39.268 | 77.803 | 82 | not calculated | not calculated |
| Po | 1 | 2.123 | 11.604 | 40.973 | 78.694 | 382 | not calculated | not calculated |
| Po | 1 | 2.113 | 11.651 | 41.052 | 78.737 | 397 | not calculated | not calculated |

### Limits

As a test, six supercells were drawn from the harmonic phonons' own distribution of displacements, with zero-point motion. This is the rms force that the harmonic constants miss in them, as a share of the whole, at the first of 100, 300 and 600 K where it passes 40%. A large share need not shift an element's mean frequency much.

| T (K) | All atoms of S7 | F | Cs | Po |
| --- | --- | --- | --- | --- |
| 300 | 38% | 41% | 48% | 31% |
| 600 | 54% | 57% | 66% | 44% |

The motion is harmonic, so the peaks are symmetric. These values have no error bar of their own. For these phonons DFT's structure of S7 was relaxed afresh in PET-MAD, which changed it by 5.3% in volume and up to 1.05 Å in an atom's place. The phonons are those of the result, which can differ from the search's structure too. With the force constants interpolated between the supercell's own wave vectors, S7 has imaginary modes down to 0.11i THz, which are left out of any sum that meets them. At q = (1/17, −2/17, 1/17) in the conventional cell's reciprocal axes, interpolation gives 0.11i THz, and a supercell that holds that wave vector gives 0.24 THz. So that mode is an artefact of the interpolation. In S7 54% of the rms force at 600 K isn't harmonic, so its values at that temperature and above are rough. For Cs in S7 48% of the rms force isn't harmonic at 300 K, so that element's motion is rough from there. No separate long-range electric term is added to the phonons, so the splitting of longitudinal from transverse optical modes is missing at Γ and rough near it. The Cs–F shell has no clear end, as the next distance after 3.643 Å is 3.914 Å. No neutron scattering length is tabulated for Po in pymatgen, so no G(r) is given for neutrons.

## Carrier masses of CsPoF3 (S7)

The bands are VASP's, in r²SCAN, with a Hubbard U where the polymorph has one.

The values are those of state S7, which stands for the polymorph.

### The bands

The cell, in Å, is the one relaxed in r²SCAN+rVV10, with 20 atoms. Tensors below are in its Cartesian frame, directions in square brackets are the nearest short multiples of its vectors, within 8°, and k-points are fractions of its reciprocal vectors.

```
    6.5320     0.0737     0.1106
   -0.0946     7.0650     0.2188
    0.0034    -2.6933    10.4029
```

The density was found in r²SCAN without spin–orbit coupling, in VASP, with plane waves to 500 eV on a 4×4×3 mesh. rVV10, which serves the forces, is left out.

VASP printed these iterations, with the energy, its change and the residuals:

```
       N       E                     dE             d eps       ncg     rms          rms(c)
DAV:   1    -0.429062020828E+03   -0.42906E+03   -0.35934E+00  8656   0.168E+01    0.280E+00
DAV:   2    -0.429055175509E+03    0.68453E-02   -0.41836E-01 10696   0.578E+00    0.218E+00
DAV:   3    -0.429046869464E+03    0.83060E-02   -0.11144E-01 11040   0.355E+00    0.616E-01
DAV:   4    -0.429043699360E+03    0.31701E-02   -0.31143E-02 10784   0.180E+00    0.453E-01
DAV:   5    -0.429043346084E+03    0.35328E-03   -0.68858E-03 11200   0.547E-01    0.228E-01
DAV:   6    -0.429042781876E+03    0.56421E-03   -0.17590E-03  9848   0.466E-01    0.127E-01
DAV:   7    -0.429042812647E+03   -0.30771E-04   -0.65317E-04  8968   0.165E-01    0.487E-02
DAV:   8    -0.429042793638E+03    0.19009E-04   -0.20419E-04  6568   0.158E-01    0.180E-02
DAV:   9    -0.429042764771E+03    0.28868E-04   -0.10834E-04  5576   0.721E-02    0.224E-02
DAV:  10    -0.429042732060E+03    0.32711E-04   -0.38443E-05  4104   0.892E-02    0.652E-03
DAV:  11    -0.429042702090E+03    0.29970E-04   -0.27834E-05  4056   0.448E-02    0.431E-03
DAV:  12    -0.429042700339E+03    0.17506E-05   -0.19133E-05  4056   0.498E-02
   1 F= -.42904270E+03 E0= -.42904270E+03  d E =-.273430E-59
```

Transport needs the bands' slopes within a few kT of each edge, which a uniform mesh smooths over where a valley is narrow. So the levels were found on a 6×6×4 mesh, and its spacing was then halved, up to three times, wherever a band bends sharply near an edge. That gave 304 distinct k-points, 76 of them on the uniform mesh. 3 valence and 3 conduction bands come within 1.2 eV of the edges, and BoltzTraP2 fitted each by a Fourier series that reaches 77 Å in real space. The density, the levels and the fit took 1652 s on 16 CPUs (AMD EPYC).

These are the levels in eV that VASP returned at the 160 k-points that come nearest to either edge, with the nearest first. V1 is the highest valence level and C1 the lowest conduction level.

| k | V3 | V2 | V1 | C1 | C2 | C3 |
| --- | --- | --- | --- | --- | --- | --- |
| (0, 0.5, 0) | −0.1080 | 0.5433 | 1.1579 | 3.5275 | 4.1240 | 4.1518 |
| (0.333, −0.333, 0.5) | −0.0316 | 0.5708 | 1.0252 | 3.0955 | 4.0831 | 4.1580 |
| (0.333, −0.333, 0.375) | −0.0310 | 0.5695 | 1.0207 | 3.0962 | 4.0736 | 4.1733 |
| (0, 0.5, 0.25) | −0.0995 | 0.5270 | 1.1563 | 3.5015 | 4.1184 | 4.1527 |
| (0, 0.5, 0.5) | −0.0910 | 0.5108 | 1.1546 | 3.4774 | 4.1084 | 4.1524 |
| (0.333, −0.417, 0.5) | −0.0347 | 0.5584 | 1.0324 | 3.0989 | 4.0755 | 4.1720 |
| (0, 0.333, 0.25) | −0.0916 | 0.5542 | 1.1536 | 3.5273 | 4.1333 | 4.1600 |
| (0.333, −0.333, −0.375) | −0.0325 | 0.5778 | 1.0281 | 3.0999 | 4.0970 | 4.1430 |
| (0.333, −0.417, 0.375) | −0.0340 | 0.5591 | 1.0291 | 3.1011 | 4.0682 | 4.1787 |
| (0.333, −0.333, 0.25) | −0.0309 | 0.5748 | 1.0172 | 3.1014 | 4.0718 | 4.1811 |
| (0.333, −0.417, −0.375) | −0.0364 | 0.5645 | 1.0354 | 3.1021 | 4.0880 | 4.1615 |
| (0, 0.333, 0.5) | −0.0813 | 0.5339 | 1.1500 | 3.4958 | 4.1236 | 4.1604 |
| (0, 0.333, 0) | −0.0917 | 0.5589 | 1.1479 | 3.5391 | 4.1278 | 4.1510 |
| (0.333, −0.25, 0.375) | −0.0320 | 0.5909 | 1.0133 | 3.1055 | 4.0625 | 4.1652 |
| (0.333, −0.25, 0.5) | −0.0321 | 0.5935 | 1.0182 | 3.1061 | 4.0700 | 4.1473 |
| (0.333, −0.333, −0.25) | −0.0331 | 0.5865 | 1.0277 | 3.1067 | 4.1063 | 4.1370 |
| (0.333, −0.417, 0.25) | −0.0347 | 0.5663 | 1.0273 | 3.1074 | 4.0687 | 4.1788 |
| (0.333, −0.333, 0.125) | −0.0315 | 0.5837 | 1.0166 | 3.1079 | 4.0778 | 4.1773 |
| (0, 0.333, −0.25) | −0.0812 | 0.5382 | 1.1445 | 3.5066 | 4.1237 | 4.1501 |
| (0.333, −0.417, −0.25) | −0.0380 | 0.5739 | 1.0362 | 3.1088 | 4.0980 | 4.1539 |
| (0.333, −0.25, 0.25) | −0.0317 | 0.5939 | 1.0084 | 3.1094 | 4.0612 | 4.1795 |
| (0.333, −0.25, −0.375) | −0.0319 | 0.6003 | 1.0203 | 3.1109 | 4.0820 | 4.1334 |
| (0.333, −0.333, −0.125) | −0.0331 | 0.5920 | 1.0240 | 3.1117 | 4.1016 | 4.1466 |
| (0.333, −0.333, 0) | −0.0324 | 0.5909 | 1.0193 | 3.1122 | 4.0893 | 4.1634 |
| (0, 0.167, 0.5) | −0.0623 | 0.5823 | 1.1398 | 3.5294 | 4.1549 | 4.1731 |
| (0.333, −0.417, 0.125) | −0.0364 | 0.5759 | 1.0279 | 3.1139 | 4.0760 | 4.1728 |
| (0, 0.167, 0.25) | −0.0659 | 0.5946 | 1.1379 | 3.5544 | 4.1515 | 4.1664 |
| (0.333, −0.417, −0.125) | −0.0387 | 0.5812 | 1.0343 | 3.1150 | 4.0970 | 4.1554 |
| (0.333, −0.25, 0.125) | −0.0313 | 0.6011 | 1.0062 | 3.1153 | 4.0668 | 4.1807 |
| (0.333, 0.5, 0.5) | −0.0404 | 0.5593 | 1.0377 | 3.1154 | 4.0574 | 4.1777 |
| (0.333, 0.5, −0.375) | −0.0424 | 0.5636 | 1.0399 | 3.1170 | 4.0675 | 4.1753 |
| (0.333, −0.25, −0.25) | −0.0316 | 0.6075 | 1.0181 | 3.1170 | 4.0955 | 4.1262 |
| (0.333, −0.417, 0) | −0.0380 | 0.5821 | 1.0308 | 3.1171 | 4.0871 | 4.1636 |
| (0, 0, 0.5) | −0.0531 | 0.6075 | 1.1342 | 3.5440 | 4.1662 | 4.1839 |
| (0.333, 0.5, 0.375) | −0.0402 | 0.5622 | 1.0361 | 3.1192 | 4.0536 | 4.1752 |
| (0.333, −0.25, 0) | −0.0312 | 0.6083 | 1.0080 | 3.1200 | 4.0784 | 4.1652 |
| (0.333, −0.25, −0.125) | −0.0313 | 0.6109 | 1.0129 | 3.1207 | 4.0924 | 4.1401 |
| (0.333, 0.5, −0.25) | −0.0449 | 0.5725 | 1.0413 | 3.1230 | 4.0789 | 4.1686 |
| (0, 0.167, −0.25) | −0.0547 | 0.5778 | 1.1290 | 3.5315 | 4.1444 | 4.1580 |
| (0, 0.167, 0) | −0.0585 | 0.5906 | 1.1268 | 3.5567 | 4.1385 | 4.1521 |
| (0.333, 0.5, 0.25) | −0.0419 | 0.5707 | 1.0357 | 3.1259 | 4.0569 | 4.1703 |
| (0.333, −0.167, 0.375) | −0.0368 | 0.6175 | 1.0093 | 3.1263 | 4.0362 | 4.1580 |
| (0.417, −0.25, 0.375) | −0.0310 | 0.5649 | 0.9886 | 3.1267 | 3.9568 | 4.1504 |
| (0.333, −0.167, 0.5) | −0.0359 | 0.6205 | 1.0137 | 3.1275 | 4.0404 | 4.1409 |
| (0, 0, 0.25) | −0.0473 | 0.6071 | 1.1250 | 3.5526 | 4.1516 | 4.1732 |
| (0.417, −0.25, 0.5) | −0.0298 | 0.5668 | 0.9924 | 3.1278 | 3.9647 | 4.1246 |
| (0.417, −0.25, 0.25) | −0.0318 | 0.5686 | 0.9847 | 3.1284 | 3.9570 | 4.1714 |
| (0.333, −0.167, 0.25) | −0.0367 | 0.6187 | 1.0036 | 3.1291 | 4.0381 | 4.1755 |
| (0.333, 0.5, −0.125) | −0.0465 | 0.5811 | 1.0409 | 3.1298 | 4.0832 | 4.1629 |
| (0.417, −0.333, 0.375) | −0.0262 | 0.5409 | 0.9952 | 3.1304 | 3.9512 | 4.1643 |
| (0.417, −0.333, 0.5) | −0.0258 | 0.5415 | 0.9985 | 3.1304 | 3.9575 | 4.1453 |
| (0.417, −0.167, 0.375) | −0.0377 | 0.5929 | 0.9844 | 3.1305 | 3.9532 | 4.1330 |
| (0.417, −0.25, −0.375) | −0.0292 | 0.5730 | 0.9938 | 3.1311 | 3.9774 | 4.1070 |
| (0.417, −0.167, 0.25) | −0.0392 | 0.5948 | 0.9798 | 3.1311 | 3.9531 | 4.1619 |
| (0.417, −0.25, 0.125) | −0.0320 | 0.5757 | 0.9828 | 3.1317 | 3.9648 | 4.1742 |
| (0.333, 0.5, 0.125) | −0.0444 | 0.5798 | 1.0369 | 3.1318 | 4.0657 | 4.1654 |
| (0.333, −0.167, −0.375) | −0.0347 | 0.6260 | 1.0144 | 3.1318 | 4.0534 | 4.1270 |
| (0.417, −0.167, 0.5) | −0.0359 | 0.5951 | 0.9879 | 3.1322 | 3.9596 | 4.1069 |
| (0.167, 0.5, −0.25) | −0.0829 | 0.5700 | 1.1203 | 3.2823 | 4.1575 | 4.2065 |
| (0.417, −0.167, 0.125) | −0.0395 | 0.5999 | 0.9768 | 3.1332 | 3.9590 | 4.1762 |
| (0.333, 0.5, 0) | −0.0463 | 0.5841 | 1.0390 | 3.1334 | 4.0767 | 4.1623 |
| (0.417, −0.333, 0.25) | −0.0268 | 0.5465 | 0.9925 | 3.1334 | 3.9539 | 4.1734 |
| (0.417, −0.333, −0.375) | −0.0257 | 0.5478 | 1.0006 | 3.1335 | 3.9702 | 4.1270 |
| (0.167, 0.333, 0.25) | −0.0885 | 0.6030 | 1.1190 | 3.3491 | 4.1280 | 4.1836 |
| (0.167, 0.5, 0) | −0.0881 | 0.5839 | 1.1189 | 3.2999 | 4.1457 | 4.2119 |
| (0.333, −0.167, 0.125) | −0.0359 | 0.6236 | 1.0000 | 3.1339 | 4.0444 | 4.1829 |
| (0.417, −0.25, −0.25) | −0.0294 | 0.5802 | 0.9919 | 3.1346 | 3.9877 | 4.1067 |
| (0.417, −0.25, 0) | −0.0314 | 0.5822 | 0.9840 | 3.1348 | 3.9768 | 4.1553 |
| (0.417, −0.167, −0.375) | −0.0350 | 0.6003 | 0.9883 | 3.1350 | 3.9712 | 4.0944 |
| (0.167, 0.333, 0) | −0.0910 | 0.6079 | 1.1170 | 3.3578 | 4.1470 | 4.1836 |
| (0.417, −0.167, 0) | −0.0385 | 0.6052 | 0.9769 | 3.1358 | 3.9688 | 4.1637 |
| (0.167, 0.333, 0.5) | −0.0792 | 0.5858 | 1.1168 | 3.3290 | 4.1357 | 4.1799 |
| (0.25, −0.417, 0.5) | −0.0504 | 0.5723 | 1.0716 | 3.1360 | 4.1424 | 4.2019 |
| (0.417, −0.25, −0.125) | −0.0303 | 0.5840 | 0.9878 | 3.1360 | 3.9870 | 4.1263 |
| (0.167, 0.5, 0.5) | −0.0747 | 0.5549 | 1.1161 | 3.2667 | 4.1416 | 4.2039 |
| (0.333, −0.167, −0.25) | −0.0340 | 0.6310 | 1.0107 | 3.1367 | 4.0702 | 4.1209 |
| (0, 0, 0) | −0.0416 | 0.6067 | 1.1157 | 3.5619 | 4.1362 | 4.1630 |
| (0.417, −0.167, −0.25) | −0.0354 | 0.6054 | 0.9851 | 3.1371 | 3.9807 | 4.1019 |
| (0.417, −0.333, 0.125) | −0.0271 | 0.5551 | 0.9918 | 3.1374 | 3.9639 | 4.1669 |
| (0.417, −0.167, −0.125) | −0.0369 | 0.6075 | 0.9804 | 3.1374 | 3.9786 | 4.1311 |
| (0.417, −0.333, −0.25) | −0.0260 | 0.5564 | 1.0001 | 3.1377 | 3.9819 | 4.1195 |
| (0.167, 0.333, −0.25) | −0.0817 | 0.5905 | 1.1149 | 3.3375 | 4.1530 | 4.1809 |
| (0.167, 0.5, 0.25) | −0.0800 | 0.5686 | 1.1147 | 3.2839 | 4.1317 | 4.2100 |
| (0.333, −0.167, 0) | −0.0347 | 0.6294 | 1.0004 | 3.1381 | 4.0547 | 4.1707 |
| (0.25, −0.417, 0.375) | −0.0494 | 0.5728 | 1.0679 | 3.1388 | 4.1328 | 4.2070 |
| (0.25, −0.333, 0.5) | −0.0440 | 0.5839 | 1.0641 | 3.1388 | 4.1413 | 4.1949 |
| (0.333, −0.167, −0.125) | −0.0340 | 0.6324 | 1.0048 | 3.1392 | 4.0673 | 4.1420 |
| (0.25, −0.333, 0.375) | −0.0422 | 0.5819 | 1.0590 | 3.1396 | 4.1347 | 4.2001 |
| (0.417, −0.083, 0.25) | −0.0466 | 0.6180 | 0.9792 | 3.1400 | 3.9454 | 4.1473 |
| (0.417, −0.333, 0) | −0.0270 | 0.5617 | 0.9937 | 3.1402 | 3.9762 | 4.1480 |
| (0.417, −0.083, 0.375) | −0.0446 | 0.6170 | 0.9837 | 3.1403 | 3.9437 | 4.1160 |
| (0.417, −0.417, 0.5) | −0.0248 | 0.5259 | 1.0044 | 3.1404 | 3.9415 | 4.1619 |
| (0.417, −0.333, −0.125) | −0.0266 | 0.5622 | 0.9972 | 3.1404 | 3.9843 | 4.1279 |
| (0.25, −0.417, −0.375) | −0.0533 | 0.5789 | 1.0752 | 3.1406 | 4.1505 | 4.2008 |
| (0.333, 0.417, 0.5) | −0.0473 | 0.5728 | 1.0399 | 3.1407 | 4.0367 | 4.1706 |
| (0.333, 0.417, −0.375) | −0.0490 | 0.5749 | 1.0407 | 3.1408 | 4.0438 | 4.1778 |
| (0.417, −0.083, 0.125) | −0.0475 | 0.6210 | 0.9753 | 3.1409 | 3.9501 | 4.1717 |
| (0.417, −0.083, 0.5) | −0.0424 | 0.6186 | 0.9864 | 3.1416 | 3.9479 | 4.0934 |
| (0.417, −0.417, 0.375) | −0.0248 | 0.5271 | 1.0021 | 3.1417 | 3.9389 | 4.1693 |
| (0.417, −0.083, 0) | −0.0466 | 0.6243 | 0.9744 | 3.1422 | 3.9567 | 4.1704 |
| (0.417, −0.417, −0.375) | −0.0254 | 0.5314 | 1.0065 | 3.1425 | 3.9523 | 4.1489 |
| (0.417, −0.083, −0.375) | −0.0416 | 0.6218 | 0.9856 | 3.1431 | 3.9586 | 4.0869 |
| (0.417, −0.083, −0.125) | −0.0446 | 0.6260 | 0.9770 | 3.1434 | 3.9636 | 4.1407 |
| (0.417, −0.083, −0.25) | −0.0425 | 0.6249 | 0.9817 | 3.1438 | 3.9662 | 4.1041 |
| (0.167, −0.333, −0.25) | −0.0655 | 0.5870 | 1.1087 | 3.2814 | 4.1539 | 4.2169 |
| (0.25, −0.333, −0.375) | −0.0463 | 0.5916 | 1.0677 | 3.1449 | 4.1445 | 4.1969 |
| (0.333, 0.417, 0.375) | −0.0480 | 0.5775 | 1.0398 | 3.1453 | 4.0364 | 4.1610 |
| (0.417, −0.417, 0.25) | −0.0254 | 0.5344 | 1.0008 | 3.1455 | 3.9452 | 4.1671 |
| (0.333, 0.417, −0.25) | −0.0519 | 0.5825 | 1.0416 | 3.1456 | 4.0549 | 4.1771 |
| (0.167, 0.167, 0.5) | −0.0679 | 0.6314 | 1.1065 | 3.3852 | 4.1297 | 4.1545 |
| (0.417, −0.417, −0.25) | −0.0261 | 0.5405 | 1.0069 | 3.1466 | 3.9650 | 4.1378 |
| (0.25, −0.333, 0.25) | −0.0421 | 0.5871 | 1.0552 | 3.1467 | 4.1312 | 4.2056 |
| (0.25, −0.417, 0.25) | −0.0508 | 0.5803 | 1.0660 | 3.1472 | 4.1281 | 4.2111 |
| (0.167, 0.167, 0.25) | −0.0746 | 0.6418 | 1.1050 | 3.3998 | 4.1203 | 4.1634 |
| (0.167, −0.333, 0.5) | −0.0588 | 0.5684 | 1.1047 | 3.2608 | 4.1443 | 4.2081 |
| (0.5, 0, 0) | −0.0541 | 0.6201 | 0.9666 | 3.1493 | 3.9186 | 4.1695 |
| (0.417, −0.417, 0.125) | −0.0262 | 0.5437 | 1.0011 | 3.1494 | 3.9567 | 4.1565 |
| (0.25, −0.417, −0.25) | −0.0564 | 0.5889 | 1.0764 | 3.1500 | 4.1496 | 4.2069 |
| (0.417, −0.417, −0.125) | −0.0267 | 0.5480 | 1.0054 | 3.1503 | 3.9714 | 4.1354 |
| (0.25, 0.5, 0.5) | −0.0579 | 0.5733 | 1.0773 | 3.1510 | 4.1331 | 4.2025 |
| (0.5, 0, 0.25) | −0.0506 | 0.6179 | 0.9720 | 3.1514 | 3.9174 | 4.1141 |
| (0.417, −0.417, 0) | −0.0267 | 0.5494 | 1.0029 | 3.1514 | 3.9676 | 4.1433 |
| (0.333, 0.417, 0.25) | −0.0505 | 0.5863 | 1.0403 | 3.1519 | 4.0420 | 4.1555 |
| (0.333, 0.417, −0.125) | −0.0544 | 0.5912 | 1.0421 | 3.1522 | 4.0630 | 4.1690 |
| (0.333, −0.083, 0.375) | −0.0439 | 0.6418 | 1.0098 | 3.1527 | 4.0078 | 4.1482 |
| (0.417, 0, 0) | −0.0533 | 0.6343 | 0.9764 | 3.1528 | 3.9457 | 4.1726 |
| (0.417, 0, 0.125) | −0.0538 | 0.6333 | 0.9782 | 3.1528 | 3.9430 | 4.1607 |
| (0.167, −0.333, 0) | −0.0636 | 0.5908 | 1.0998 | 3.2903 | 4.1432 | 4.2149 |
| (0.417, 0, 0.25) | −0.0523 | 0.6318 | 0.9823 | 3.1530 | 3.9390 | 4.1297 |
| (0.417, 0, −0.125) | −0.0512 | 0.6342 | 0.9779 | 3.1530 | 3.9480 | 4.1525 |
| (0.417, 0, −0.25) | −0.0487 | 0.6330 | 0.9820 | 3.1533 | 3.9497 | 4.1135 |
| (0.417, 0, 0.375) | −0.0497 | 0.6306 | 0.9863 | 3.1534 | 3.9359 | 4.0996 |
| (0.333, −0.083, 0.5) | −0.0421 | 0.6440 | 1.0131 | 3.1535 | 4.0122 | 4.1300 |
| (0.417, 0, −0.375) | −0.0472 | 0.6315 | 0.9861 | 3.1536 | 3.9466 | 4.0843 |
| (0.5, 0, 0.5) | −0.0470 | 0.6155 | 0.9774 | 3.1537 | 3.9124 | 4.0696 |
| (0.417, 0, 0.5) | −0.0476 | 0.6305 | 0.9879 | 3.1537 | 3.9389 | 4.0815 |
| (0.25, 0.5, −0.375) | −0.0606 | 0.5778 | 1.0798 | 3.1538 | 4.1450 | 4.2004 |
| (0.167, 0.167, −0.25) | −0.0631 | 0.6282 | 1.0985 | 3.3914 | 4.1463 | 4.1585 |
| (0.25, −0.333, −0.25) | −0.0479 | 0.6008 | 1.0676 | 3.1542 | 4.1431 | 4.2036 |
| (0.333, −0.083, 0.25) | −0.0447 | 0.6421 | 1.0043 | 3.1548 | 4.0122 | 4.1677 |
| (0.417, 0.5, 0.5) | −0.0272 | 0.5238 | 1.0082 | 3.1553 | 3.9238 | 4.1679 |
| (0.25, 0.5, 0.375) | −0.0581 | 0.5764 | 1.0754 | 3.1556 | 4.1228 | 4.2055 |
| (0.25, −0.333, 0.125) | −0.0437 | 0.5966 | 1.0548 | 3.1558 | 4.1325 | 4.2074 |
| (0.167, 0.167, 0) | −0.0699 | 0.6388 | 1.0968 | 3.4062 | 4.1424 | 4.1601 |
| (0.417, 0.5, −0.375) | −0.0283 | 0.5277 | 1.0095 | 3.1560 | 3.9312 | 4.1650 |
| (0.25, −0.417, 0.125) | −0.0539 | 0.5905 | 1.0671 | 3.1563 | 4.1293 | 4.2129 |
| (0.167, −0.333, 0.25) | −0.0568 | 0.5717 | 1.0961 | 3.2699 | 4.1341 | 4.2109 |
| (0.333, 0.417, 0.125) | −0.0534 | 0.5940 | 1.0411 | 3.1566 | 4.0517 | 4.1557 |
| (0.333, −0.083, −0.375) | −0.0403 | 0.6474 | 1.0123 | 3.1566 | 4.0283 | 4.1156 |
| (0.333, 0.417, 0) | −0.0550 | 0.5960 | 1.0418 | 3.1567 | 4.0613 | 4.1603 |
| (0.417, 0.5, 0.375) | −0.0271 | 0.5268 | 1.0072 | 3.1577 | 3.9255 | 4.1629 |
| (0.25, −0.25, 0.375) | −0.0386 | 0.6019 | 1.0511 | 3.1581 | 4.1216 | 4.1917 |
| (0.25, −0.417, −0.125) | −0.0578 | 0.5966 | 1.0745 | 3.1584 | 4.1429 | 4.2120 |
| (0.333, −0.083, 0.125) | −0.0439 | 0.6447 | 0.9997 | 3.1584 | 4.0196 | 4.1812 |
| (0.167, 0, 0.5) | −0.0520 | 0.6476 | 1.0940 | 3.3788 | 4.1148 | 4.1710 |
| (0.25, −0.25, 0.5) | −0.0403 | 0.6053 | 1.0568 | 3.1587 | 4.1239 | 4.1880 |
| (0.417, 0.5, −0.25) | −0.0297 | 0.5365 | 1.0102 | 3.1595 | 3.9438 | 4.1560 |
| (0.167, −0.167, 0.5) | −0.0474 | 0.6155 | 1.0930 | 3.3167 | 4.1282 | 4.1959 |
| (0.5, 0.167, −0.25) | −0.0449 | 0.5876 | 0.9752 | 3.1597 | 3.8979 | 4.1528 |
| (0.333, −0.083, −0.25) | −0.0396 | 0.6501 | 1.0076 | 3.1602 | 4.0416 | 4.1196 |

BoltzTraP2 returned 1.1579 eV for the valence band's top and 3.0948 eV for the conduction band's bottom. Their difference is a gap of 1.937 eV, against 1.970 eV in the run that relaxed the cell, which had rVV10 and other settings. A semilocal gap is too narrow, and a hybrid functional widens it by mixing in exact exchange. In separate runs in our DFT code, the dielectric-dependent hybrid of r²SCAN made this state's gap 1.769 eV wider than r²SCAN did, so for transport the two sides were moved that much further apart. That matters only for carriers that heat excites across it, and leaves the masses as they are.

A series can swing between its points, so 40 further k-points beside the edges were calculated and kept out of the fit:

| k | V1 calculated | V1 fitted | C1 calculated | C1 fitted |
| --- | --- | --- | --- | --- |
| (0.005, 0.322, 0.239) | 1.1528 | 1.1528 | 3.5324 | 3.5321 |
| (−0.026, 0.325, 0.278) | 1.1512 | 1.1511 | 3.5098 | 3.5111 |
| (−0.016, 0.365, 0.179) | 1.1540 | 1.1540 | 3.5229 | 3.5228 |
| (−0.068, 0.392, 0.307) | 1.1479 | 1.1478 | 3.4444 | 3.4473 |
| (0.005, 0.322, 0.489) | 1.1498 | 1.1498 | 3.5001 | 3.5000 |
| (−0.026, 0.325, −0.472) | 1.1464 | 1.1465 | 3.4814 | 3.4823 |
| (−0.016, 0.365, 0.429) | 1.1523 | 1.1523 | 3.4886 | 3.4889 |
| (−0.068, 0.392, −0.443) | 1.1421 | 1.1421 | 3.4248 | 3.4270 |
| (0.005, 0.488, −0.011) | 1.1578 | 1.1578 | 3.5273 | 3.5272 |
| (−0.026, 0.491, 0.028) | 1.1569 | 1.1568 | 3.5183 | 3.5187 |
| (−0.016, −0.468, −0.071) | 1.1575 | 1.1575 | 3.5244 | 3.5237 |
| (−0.068, −0.441, 0.057) | 1.1508 | 1.1508 | 3.4817 | 3.4826 |
| (0.005, 0.488, 0.239) | 1.1566 | 1.1566 | 3.5040 | 3.5039 |
| (−0.026, 0.491, 0.278) | 1.1557 | 1.1557 | 3.4892 | 3.4897 |
| (−0.016, −0.468, 0.179) | 1.1558 | 1.1558 | 3.5089 | 3.5083 |
| (−0.068, −0.441, 0.307) | 1.1485 | 1.1486 | 3.4503 | 3.4511 |
| (0.005, 0.488, 0.489) | 1.1545 | 1.1546 | 3.4775 | 3.4774 |
| (−0.026, 0.491, −0.472) | 1.1533 | 1.1534 | 3.4697 | 3.4700 |
| (−0.016, −0.468, 0.429) | 1.1540 | 1.1540 | 3.4776 | 3.4772 |
| (−0.068, −0.441, −0.443) | 1.1484 | 1.1484 | 3.4425 | 3.4433 |
| (0.338, 0.488, 0.489) | 1.0360 | 1.0360 | 3.1194 | 3.1194 |
| (0.307, 0.491, −0.472) | 1.0505 | 1.0505 | 3.1191 | 3.1191 |
| (0.317, −0.468, 0.429) | 1.0417 | 1.0417 | 3.1088 | 3.1088 |
| (0.265, −0.441, −0.443) | 1.0677 | 1.0677 | 3.1261 | 3.1262 |
| (0.338, −0.345, −0.011) | 1.0194 | 1.0194 | 3.1121 | 3.1121 |
| (0.307, −0.342, 0.028) | 1.0309 | 1.0309 | 3.1171 | 3.1172 |
| (0.317, −0.302, −0.071) | 1.0242 | 1.0242 | 3.1178 | 3.1179 |
| (0.265, −0.274, 0.057) | 1.0400 | 1.0400 | 3.1535 | 3.1536 |
| (0.338, −0.345, 0.239) | 1.0166 | 1.0166 | 3.1021 | 3.1021 |
| (0.307, −0.342, 0.278) | 1.0298 | 1.0298 | 3.1041 | 3.1042 |
| (0.317, −0.302, 0.179) | 1.0189 | 1.0189 | 3.1094 | 3.1094 |
| (0.265, −0.274, 0.307) | 1.0427 | 1.0427 | 3.1383 | 3.1383 |
| (0.338, −0.345, 0.489) | 1.0239 | 1.0239 | 3.0953 | 3.0952 |
| (0.307, −0.342, −0.472) | 1.0383 | 1.0383 | 3.0994 | 3.0995 |
| (0.317, −0.302, 0.429) | 1.0265 | 1.0265 | 3.0996 | 3.0996 |
| (0.265, −0.274, −0.443) | 1.0531 | 1.0531 | 3.1382 | 3.1382 |
| (0.338, −0.345, −0.261) | 1.0271 | 1.0272 | 3.1057 | 3.1057 |
| (0.307, −0.342, −0.222) | 1.0398 | 1.0398 | 3.1128 | 3.1129 |
| (0.317, −0.302, −0.321) | 1.0321 | 1.0321 | 3.1082 | 3.1083 |
| (0.265, −0.274, −0.193) | 1.0506 | 1.0506 | 3.1539 | 3.1539 |

Over all the bands, weighted by how near each level is to its edge, the root mean square miss is 0.1 meV. The series overshoots the calculated edges by 1 meV at most.

### Valleys and band edges

A valley is a minimum of a band's distance from the gap. Minima with a barrier of under 15 meV between them count as one valley, which is placed at a point of symmetry if it holds one, and its depth is that of its lowest point. These lie within 0.3 eV of their edge. Copies are those that symmetry makes, less any that are joined in that way, and more copies or bands hold more carriers at the same energy.

| Carriers | k | Depth (eV) | Copies | Bands |
| --- | --- | --- | --- | --- |
| holes | (0, 0.5, 0) | 0.000 | 1 | 1 |
| electrons | (0.333, −0.35, 0.472) | 0.000 | 2 | 1 |

The highest valence band is 0.19 eV wide among the calculated points, and the lowest conduction band 0.47 eV.

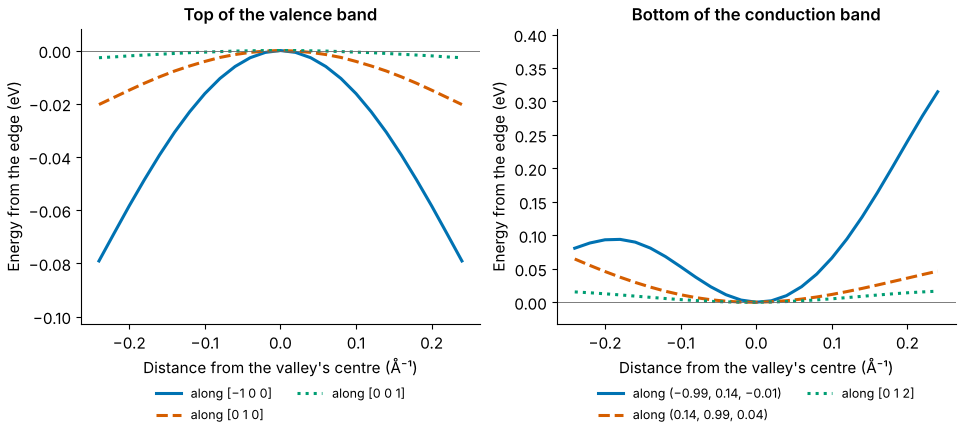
The interpolated bands of CsPoF3 (S7) near each edge, in r²SCAN, along the three principal axes of that side's conductivity. Thick lines are the band at the edge, and thin ones any of the next three that come into view. The two panels have their own scales.

The band at the holes' edge, in eV from that edge, through k = (0, 0.5, 0):

| Distance (Å⁻¹) | Along [−1 0 0] | Along [0 1 0] | Along [0 0 1] |
| --- | --- | --- | --- |
| −0.24 | −0.0791 | −0.0203 | −0.0027 |
| −0.22 | −0.0687 | −0.0176 | −0.0024 |
| −0.20 | −0.0584 | −0.0149 | −0.0020 |
| −0.18 | −0.0486 | −0.0123 | −0.0017 |
| −0.16 | −0.0393 | −0.0099 | −0.0014 |
| −0.14 | −0.0307 | −0.0077 | −0.0011 |
| −0.12 | −0.0230 | −0.0058 | −0.0008 |
| −0.10 | −0.0162 | −0.0041 | −0.0006 |
| −0.08 | −0.0105 | −0.0026 | −0.0004 |
| −0.06 | −0.0060 | −0.0015 | −0.0002 |
| −0.04 | −0.0027 | −0.0007 | −0.0001 |
| −0.02 | −0.0007 | −0.0002 | 0.0000 |
| 0.00 | 0.0000 | 0.0000 | 0.0000 |
| 0.02 | −0.0007 | −0.0002 | 0.0000 |
| 0.04 | −0.0027 | −0.0007 | −0.0001 |
| 0.06 | −0.0060 | −0.0015 | −0.0002 |
| 0.08 | −0.0105 | −0.0026 | −0.0004 |
| 0.10 | −0.0162 | −0.0041 | −0.0006 |
| 0.12 | −0.0230 | −0.0058 | −0.0008 |
| 0.14 | −0.0307 | −0.0077 | −0.0011 |
| 0.16 | −0.0393 | −0.0099 | −0.0014 |
| 0.18 | −0.0486 | −0.0123 | −0.0017 |
| 0.20 | −0.0584 | −0.0149 | −0.0020 |
| 0.22 | −0.0687 | −0.0176 | −0.0024 |
| 0.24 | −0.0791 | −0.0203 | −0.0027 |

Its rise is its mean move away from the gap at ±0.04 Å⁻¹, and a parabola has m/mₑ = 3.81 eV Å² × k² over that rise. These masses are the fitted series' at this one point, and the next section's average over all the warm carriers.

| Along | Rise (meV) | Mass (mₑ) |
| --- | --- | --- |
| [−1 0 0] | 2.70 | 2.3 |
| [0 1 0] | 0.70 | 8.7 |
| [0 0 1] | 0.10 | flat |

The band at the electrons' edge, in eV from that edge, through k = (0.333, −0.35, 0.472):

| Distance (Å⁻¹) | Along (−0.99, 0.14, −0.01) | Along (0.14, 0.99, 0.04) | Along [0 1 2] |
| --- | --- | --- | --- |
| −0.24 | 0.0807 | 0.0646 | 0.0154 |
| −0.22 | 0.0885 | 0.0550 | 0.0141 |
| −0.20 | 0.0933 | 0.0459 | 0.0126 |
| −0.18 | 0.0939 | 0.0374 | 0.0109 |
| −0.16 | 0.0898 | 0.0296 | 0.0091 |
| −0.14 | 0.0809 | 0.0226 | 0.0073 |
| −0.12 | 0.0682 | 0.0164 | 0.0055 |
| −0.10 | 0.0531 | 0.0112 | 0.0039 |
| −0.08 | 0.0374 | 0.0069 | 0.0025 |
| −0.06 | 0.0230 | 0.0037 | 0.0013 |
| −0.04 | 0.0112 | 0.0015 | 0.0005 |
| −0.02 | 0.0032 | 0.0002 | 0.0000 |
| 0.00 | 0.0000 | 0.0000 | 0.0000 |
| 0.02 | 0.0021 | 0.0007 | 0.0003 |
| 0.04 | 0.0098 | 0.0022 | 0.0010 |
| 0.06 | 0.0232 | 0.0047 | 0.0021 |
| 0.08 | 0.0420 | 0.0078 | 0.0035 |
| 0.10 | 0.0660 | 0.0116 | 0.0051 |
| 0.12 | 0.0946 | 0.0159 | 0.0069 |
| 0.14 | 0.1273 | 0.0206 | 0.0088 |
| 0.16 | 0.1633 | 0.0256 | 0.0107 |
| 0.18 | 0.2015 | 0.0308 | 0.0125 |
| 0.20 | 0.2405 | 0.0360 | 0.0141 |
| 0.22 | 0.2787 | 0.0413 | 0.0154 |
| 0.24 | 0.3145 | 0.0464 | 0.0165 |

Its rises and masses are found in the same way.

| Along | Rise (meV) | Mass (mₑ) |
| --- | --- | --- |
| (−0.99, 0.14, −0.01) | 10.50 | 0.58 |
| (0.14, 0.99, 0.04) | 1.85 | 3.3 |
| [0 1 2] | 0.75 | 8.1 |

### Effective masses

The mass that counts for conduction averages over every valley and band that the carriers occupy. With one time τ between collisions, σ = ne²τ/m, so the calculated σ/τ and n give the tensor 1/m without any knowledge of τ.

For holes at 300 K, BoltzTraP2 returned these densities and conductivities, with σ/τ in 10¹⁶ S/(m s):

| Fermi level into the band (eV) | Holes per cm³ | xx | xy | xz | yy | yz | zz |
| --- | --- | --- | --- | --- | --- | --- | --- |
| −0.280 | 1.14×10¹⁶ | 0.0115 | 0.0006 | 0.0002 | 0.0011 | 0.0001 | 0.0003 |
| −0.260 | 2.48×10¹⁶ | 0.0250 | 0.0013 | 0.0005 | 0.0023 | 0.0002 | 0.0006 |
| −0.240 | 5.37×10¹⁶ | 0.0542 | 0.0027 | 0.0010 | 0.0051 | 0.0005 | 0.0013 |
| −0.220 | 1.16×10¹⁷ | 0.1176 | 0.0059 | 0.0023 | 0.0110 | 0.0011 | 0.0028 |
| −0.200 | 2.52×10¹⁷ | 0.2548 | 0.0128 | 0.0049 | 0.0239 | 0.0023 | 0.0060 |
| −0.180 | 5.47×10¹⁷ | 0.5523 | 0.0277 | 0.0107 | 0.0517 | 0.0050 | 0.0131 |
| −0.160 | 1.18×10¹⁸ | 1.1964 | 0.0599 | 0.0231 | 0.1120 | 0.0108 | 0.0283 |
| −0.140 | 2.56×10¹⁸ | 2.5901 | 0.1296 | 0.0499 | 0.2422 | 0.0233 | 0.0613 |
| −0.120 | 5.54×10¹⁸ | 5.5992 | 0.2799 | 0.1079 | 0.5230 | 0.0503 | 0.1324 |
| −0.100 | 1.20×10¹⁹ | 12.0661 | 0.6013 | 0.2324 | 1.1240 | 0.1080 | 0.2849 |
| −0.080 | 2.56×10¹⁹ | 25.8293 | 1.2788 | 0.4968 | 2.3922 | 0.2295 | 0.6077 |
| −0.060 | 5.43×10¹⁹ | 54.5282 | 2.6632 | 1.0456 | 4.9893 | 0.4770 | 1.2732 |

Between those rows, the 1.0×10¹⁷ holes per cm³ of a net doping of 10¹⁷ have this σ/τ, in the same unit:

```
    0.101032     0.005063     0.001949
    0.005063     0.009458     0.000910
    0.001949     0.000910     0.002393
```

Dividing by ne²/mₑ = 0.2818, also in that unit, gives 1/m in 1/mₑ:

```
    0.35853     0.01797     0.00691
    0.01797     0.03356     0.00323
    0.00691     0.00323     0.00849
```

Its principal masses are 2.8 along [1 0 0], over 30 along [0 1 0] and over 30 along [0 0 1]. The conductivity mass of grains side by side is their harmonic mean, 7.49 mₑ. The Fermi level lies 0.224 eV from the edge, inside the gap, where one parabolic band of free electrons would hold 4.34×10¹⁵ per cm³. The density-of-states mass is therefore (1.00×10¹⁷/4.34×10¹⁵)^(2/3) = 8.09 mₑ.

With four different tenths of the k-points left out of the fit, though never the two at the edges, the conductivity mass is 7.491, 7.488, 7.487 and 7.490. Its largest change, 0.0017 mₑ, is taken as the error from the sampling.

For electrons at 300 K, BoltzTraP2 returned these densities and conductivities, with σ/τ in 10¹⁶ S/(m s):

| Fermi level into the band (eV) | Electrons per cm³ | xx | xy | xz | yy | yz | zz |
| --- | --- | --- | --- | --- | --- | --- | --- |
| −0.260 | 1.21×10¹⁶ | 0.0383 | −0.0045 | 0.0005 | 0.0060 | 0.0001 | 0.0006 |
| −0.240 | 2.62×10¹⁶ | 0.0831 | −0.0098 | 0.0011 | 0.0131 | 0.0003 | 0.0012 |
| −0.220 | 5.68×10¹⁶ | 0.1801 | −0.0213 | 0.0024 | 0.0284 | 0.0006 | 0.0026 |
| −0.200 | 1.23×10¹⁷ | 0.3905 | −0.0462 | 0.0051 | 0.0616 | 0.0012 | 0.0057 |
| −0.180 | 2.67×10¹⁷ | 0.8462 | −0.1001 | 0.0111 | 0.1335 | 0.0026 | 0.0123 |
| −0.160 | 5.79×10¹⁷ | 1.8334 | −0.2168 | 0.0240 | 0.2892 | 0.0057 | 0.0266 |
| −0.140 | 1.25×10¹⁸ | 3.9701 | −0.4696 | 0.0520 | 0.6261 | 0.0124 | 0.0576 |
| −0.120 | 2.71×10¹⁸ | 8.5870 | −1.0156 | 0.1124 | 1.3539 | 0.0267 | 0.1244 |
| −0.100 | 5.86×10¹⁸ | 18.5268 | −2.1909 | 0.2426 | 2.9195 | 0.0576 | 0.2674 |
| −0.080 | 1.26×10¹⁹ | 39.7591 | −4.7009 | 0.5204 | 6.2581 | 0.1232 | 0.5695 |
| −0.060 | 2.69×10¹⁹ | 84.3779 | −9.9716 | 1.1040 | 13.2484 | 0.2599 | 1.1898 |
| −0.040 | 5.63×10¹⁹ | 175.1000 | −20.6672 | 2.2889 | 27.3520 | 0.5326 | 2.3924 |

Between those rows, the 1.0×10¹⁷ electrons per cm³ of a net doping of 10¹⁷ have this σ/τ, in the same unit:

```
    0.3169    -0.0375     0.0042
   -0.0375     0.0500     0.0010
    0.0042     0.0010     0.0046
```

Dividing by ne²/mₑ = 0.2818, also in that unit, gives 1/m in 1/mₑ:

```
    1.125    -0.133     0.015
   -0.133     0.177     0.004
    0.015     0.004     0.016
```

Its principal masses are 0.87 along (0.99, −0.14, 0.01), 6.3 along (0.14, 0.99, 0.04) and over 30 along [0 1 2]. The conductivity mass of grains side by side is their harmonic mean, 2.28 mₑ. The Fermi level lies 0.205 eV from the edge, inside the gap, where one parabolic band of free electrons would hold 8.89×10¹⁵ per cm³. The density-of-states mass is therefore (1.00×10¹⁷/8.89×10¹⁵)^(2/3) = 5.02 mₑ.

With four different tenths of the k-points left out of the fit, though never the two at the edges, the conductivity mass is 2.280, 2.273, 2.273 and 2.274. Its largest change, 0.0041 mₑ, is taken as the error from the sampling. BoltzTraP2's four fits and sums, for both carriers, took 9 s on 4 CPUs (Intel Xeon).

Hotter carriers reach further from the edge, where a band is no longer a parabola and other valleys begin:

| Carriers | T (K) | Lightest | Middle | Heaviest | Conductivity mass | Density-of-states mass |
| --- | --- | --- | --- | --- | --- | --- |
| holes | 300 | 2.78 | over 30 | over 30 | 7.49 | 8.09 |
| holes | 600 | 3.76 | over 30 | over 30 | 10.4 | 6.29 |
| holes | 900 | 5.01 | over 30 | over 30 | 13.9 | 5.23 |
| electrons | 300 | 0.875 | 6.28 | over 30 | 2.28 | 5.02 |
| electrons | 600 | 1.12 | 9.79 | over 30 | 2.98 | 4.56 |
| electrons | 900 | 1.25 | 12.9 | over 30 | 3.39 | 3.96 |

### The undoped crystal

A band holds carriers as N = 2(m kT/2πħ²)^(3/2) levels at its edge would, with m the density-of-states mass above. Heat then excites nᵢ = √(N_c N_v) exp(−E_g/2kT) of each kind. The gap is 1.937 + 1.769 = 3.706 eV, with the correction from the dielectric-dependent hybrid of r²SCAN, and is kept at its value for atoms at rest. Hybrids differ in how much exact exchange they mix in, and so in the gap. In the calculation of this polymorph's optics, HSE06 widens it by 2.445 − 1.940 = 0.505 eV. That would multiply nᵢ at 300 K by exp((1.769 − 0.505) eV/2kT), which is about 4.1×10¹⁰, and shows how uncertain nᵢ is.

| T (K) | N_c (per cm³) | N_v (per cm³) | E_g/2kT | nᵢ (per cm³) | Fermi level above the valence top (eV) |
| --- | --- | --- | --- | --- | --- |
| 300 | 2.82×10²⁰ | 5.78×10²⁰ | 71.68 | 3.01×10⁻¹¹ | 1.862 |
| 600 | 6.91×10²⁰ | 1.12×10²¹ | 35.84 | 2.40×10⁵ | 1.865 |
| 900 | 1.03×10²¹ | 1.56×10²¹ | 23.89 | 5.33×10¹⁰ | 1.869 |

### Limits

A mass's error bar is its largest change when a tenth of the k-points is left out of the fit. That covers the sampling alone, and not the functional or the model. Along (0.14, 0.99, 0.04) and [0 1 2] the electrons' mass is over 3, so their motion that way would be by hopping, and band transport's values along it aren't to be believed. Spin–orbit coupling is left out of S7, though heavy elements make up much of a band edge in the run that relaxed the cell, so that side's mass is uncertain. No Boltzmann mobility is given for holes. The holes' conductivity mass is over 3 electron masses, so they would go only about an atomic spacing between collisions, and band transport doesn't describe them. No Boltzmann mobility is given for electrons. It would need the static permittivity and the elastic constants of this cell from DFT. Whether the crystal can be doped is a question for its defects.

## Thermoelectric transport in CsPoF3 (S7)

The bands are VASP's, in r²SCAN, with a Hubbard U where the polymorph has one.

The values are those of state S7, which stands for the polymorph. The bands, and any rates of scattering, are those of the calculation of the carriers.

### From the bands alone

The Seebeck coefficient S is the mean entropy that a carrier takes with it, over its charge. It depends on how the time between collisions changes with energy, and not on its size, so with few carriers, all of one kind, the bands nearly settle it. Rigid bands are filled to each doping. Two simple models show how much it hangs on the scattering: one time for all carriers, and a rate in proportion to the density of states, as sound waves give. σ/τ is the conductivity for each second of that one time. A mean S is tr(σS)/tr σ, in which each direction counts by its conductivity, so off-diagonal terms can put it outside the three entries shown. The second model's rate can turn the sign of S, which is that model's doing and no prediction. Where heat excites about as many carriers as the doping gives, electrons and holes cancel in S, which then hangs on the gap and on the ratio of their times.

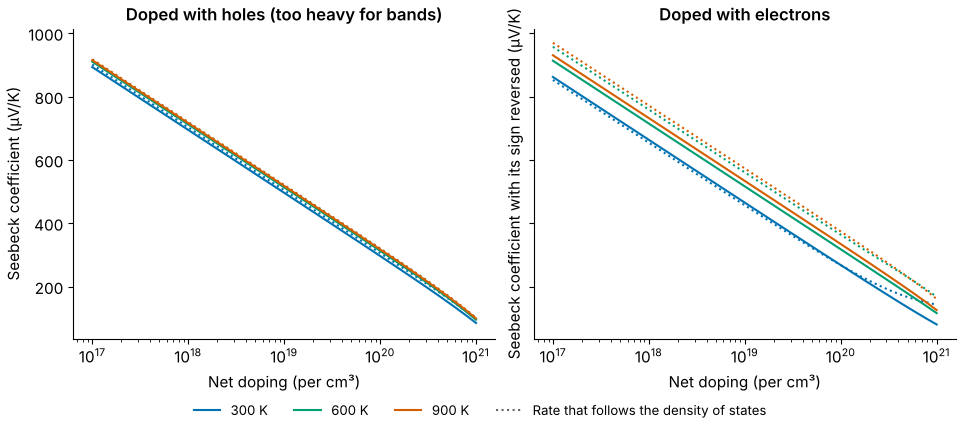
The Seebeck coefficient of CsPoF3 (S7) from its bands alone, for grains side by side. Solid lines give every carrier the same time between collisions, and dotted ones a rate of scattering in proportion to the density of states. Where the carriers are too heavy for bands, the values are only formal.

With holes, which are too heavy for band transport, so that these are formal values, BoltzTraP2's sums give the following, with S in μV/K:

| T (K) | Net doping per cm³ | Fermi level into the band (eV) | S xx | S yy | S zz | Mean S | Mean S in the second model | σ/τ (S/(m s)) |
| --- | --- | --- | --- | --- | --- | --- | --- | --- |
| 300 | 10¹⁷ | −0.224 | +899 | +853 | +862 | +893 | +901 | 3.76×10¹⁴ |
| 300 | 3×10¹⁷ | −0.196 | +804 | +758 | +767 | +798 | +806 | 1.13×10¹⁵ |
| 300 | 10¹⁸ | −0.164 | +701 | +654 | +663 | +695 | +703 | 3.76×10¹⁵ |
| 300 | 3×10¹⁸ | −0.136 | +606 | +559 | +569 | +600 | +608 | 1.13×10¹⁶ |
| 300 | 10¹⁹ | −0.105 | +502 | +456 | +465 | +496 | +504 | 3.76×10¹⁶ |
| 300 | 3×10¹⁹ | −0.076 | +407 | +361 | +370 | +401 | +409 | 1.12×10¹⁷ |
| 300 | 10²⁰ | −0.043 | +302 | +256 | +264 | +297 | +306 | 3.71×10¹⁷ |
| 300 | 3×10²⁰ | −0.010 | +205 | +158 | +164 | +199 | +210 | 1.08×10¹⁸ |
| 300 | 10²¹ | +0.039 | +89 | +47 | +42 | +85 | +97 | 3.15×10¹⁸ |
| 600 | 10¹⁷ | −0.482 | +913 | +887 | +886 | +910 | +916 | 2.71×10¹⁴ |
| 600 | 3×10¹⁷ | −0.425 | +818 | +792 | +791 | +815 | +821 | 8.14×10¹⁴ |
| 600 | 10¹⁸ | −0.363 | +715 | +688 | +688 | +712 | +718 | 2.71×10¹⁵ |
| 600 | 3×10¹⁸ | −0.306 | +620 | +594 | +593 | +617 | +623 | 8.14×10¹⁵ |
| 600 | 10¹⁹ | −0.244 | +516 | +490 | +489 | +513 | +519 | 2.71×10¹⁶ |
| 600 | 3×10¹⁹ | −0.186 | +421 | +395 | +394 | +418 | +424 | 8.10×10¹⁶ |
| 600 | 10²⁰ | −0.122 | +316 | +290 | +289 | +313 | +319 | 2.66×10¹⁷ |
| 600 | 3×10²⁰ | −0.061 | +217 | +192 | +190 | +215 | +220 | 7.69×10¹⁷ |
| 600 | 10²¹ | +0.021 | +97 | +79 | +72 | +95 | +99 | 2.17×10¹⁸ |
| 900 | 10¹⁷ | −0.749 | +916 | +907 | +900 | +915 | +918 | 2.02×10¹⁴ |
| 900 | 3×10¹⁷ | −0.664 | +821 | +812 | +805 | +820 | +823 | 6.06×10¹⁴ |
| 900 | 10¹⁸ | −0.570 | +717 | +708 | +702 | +716 | +719 | 2.02×10¹⁵ |
| 900 | 3×10¹⁸ | −0.485 | +623 | +614 | +607 | +622 | +625 | 6.06×10¹⁵ |
| 900 | 10¹⁹ | −0.391 | +519 | +510 | +503 | +518 | +521 | 2.02×10¹⁶ |
| 900 | 3×10¹⁹ | −0.306 | +424 | +415 | +408 | +423 | +426 | 6.03×10¹⁶ |
| 900 | 10²⁰ | −0.210 | +319 | +310 | +303 | +317 | +320 | 1.98×10¹⁷ |
| 900 | 3×10²⁰ | −0.119 | +220 | +213 | +205 | +219 | +222 | 5.68×10¹⁷ |
| 900 | 10²¹ | −0.004 | +100 | +102 | +89 | +99 | +101 | 1.58×10¹⁸ |

With four different tenths of the k-points left out of the fit, the mean S at 300 K and 10¹⁹ holes per cm³ is +496.1, +496.0, +496.0 and +496.1.

With electrons, BoltzTraP2's sums give the following, with S in μV/K:

| T (K) | Net doping per cm³ | Fermi level into the band (eV) | S xx | S yy | S zz | Mean S | Mean S in the second model | σ/τ (S/(m s)) |
| --- | --- | --- | --- | --- | --- | --- | --- | --- |
| 300 | 10¹⁷ | −0.205 | −868 | −844 | −798 | −862 | −852 | 1.24×10¹⁵ |
| 300 | 3×10¹⁷ | −0.177 | −773 | −749 | −703 | −767 | −758 | 3.71×10¹⁵ |
| 300 | 10¹⁸ | −0.146 | −669 | −645 | −600 | −663 | −654 | 1.24×10¹⁶ |
| 300 | 3×10¹⁸ | −0.117 | −575 | −551 | −505 | −569 | −560 | 3.71×10¹⁶ |
| 300 | 10¹⁹ | −0.086 | −471 | −447 | −402 | −465 | −457 | 1.23×10¹⁷ |
| 300 | 3×10¹⁹ | −0.057 | −377 | −352 | −307 | −371 | −364 | 3.67×10¹⁷ |
| 300 | 10²⁰ | −0.024 | −274 | −249 | −205 | −268 | −268 | 1.19×10¹⁸ |
| 300 | 3×10²⁰ | +0.011 | −183 | −153 | −116 | −176 | −192 | 3.34×10¹⁸ |
| 300 | 10²¹ | +0.064 | −91 | −44 | −32 | −80 | −142 | 8.88×10¹⁸ |
| 600 | 10¹⁷ | −0.457 | −922 | −880 | −864 | −913 | −957 | 9.45×10¹⁴ |
| 600 | 3×10¹⁷ | −0.400 | −827 | −785 | −769 | −818 | −863 | 2.84×10¹⁵ |
| 600 | 10¹⁸ | −0.338 | −723 | −681 | −666 | −715 | −759 | 9.45×10¹⁵ |
| 600 | 3×10¹⁸ | −0.281 | −629 | −587 | −571 | −620 | −664 | 2.83×10¹⁶ |
| 600 | 10¹⁹ | −0.219 | −525 | −483 | −467 | −516 | −561 | 9.44×10¹⁶ |
| 600 | 3×10¹⁹ | −0.161 | −430 | −388 | −373 | −422 | −466 | 2.82×10¹⁷ |
| 600 | 10²⁰ | −0.097 | −326 | −283 | −269 | −318 | −364 | 9.28×10¹⁷ |
| 600 | 3×10²⁰ | −0.034 | −231 | −185 | −176 | −222 | −272 | 2.69×10¹⁸ |
| 600 | 10²¹ | +0.055 | −124 | −69 | −79 | −116 | −168 | 8.03×10¹⁸ |
| 900 | 10¹⁷ | −0.717 | −937 | −894 | −899 | −930 | −970 | 8.30×10¹⁴ |
| 900 | 3×10¹⁷ | −0.631 | −843 | −799 | −805 | −836 | −875 | 2.49×10¹⁵ |
| 900 | 10¹⁸ | −0.538 | −739 | −695 | −701 | −732 | −772 | 8.30×10¹⁵ |
| 900 | 3×10¹⁸ | −0.453 | −644 | −600 | −606 | −637 | −677 | 2.49×10¹⁶ |
| 900 | 10¹⁹ | −0.359 | −540 | −497 | −502 | −533 | −573 | 8.29×10¹⁶ |
| 900 | 3×10¹⁹ | −0.273 | −445 | −402 | −408 | −439 | −478 | 2.48×10¹⁷ |
| 900 | 10²⁰ | −0.177 | −341 | −297 | −304 | −334 | −374 | 8.20×10¹⁷ |
| 900 | 3×10²⁰ | −0.084 | −244 | −198 | −210 | −238 | −277 | 2.40×10¹⁸ |
| 900 | 10²¹ | +0.041 | −131 | −81 | −111 | −126 | −161 | 7.38×10¹⁸ |

With four different tenths of the k-points left out of the fit, the mean S at 300 K and 10¹⁹ electrons per cm³ is −465.0, −465.1, −465.1 and −465.2.

### Limits

The error bar on a Seebeck coefficient from the bands alone is its largest change when a tenth of the k-points is left out of the fit. That covers the sampling alone, and not the functional or the model. Along (0.14, 0.99, 0.04) and [0 1 2] the electrons' mass is over 3, so their motion that way would be by hopping, and band transport's values along it aren't to be believed. Spin–orbit coupling is left out of S7, though heavy elements make up much of a band edge in the run that relaxed the cell, so that side's mass is uncertain. No power factor is given for holes. The holes' conductivity mass is over 3 electron masses, so they would go only about an atomic spacing between collisions, and band transport doesn't describe them. No power factor is given for electrons. It would need the static permittivity and the elastic constants of this cell from DFT. The holes are so heavy that they may hop, and the Seebeck coefficient of a band then doesn't apply. The bands are taken as rigid, and as they are at 0 K. Whether the crystal can be doped so far, or survives these temperatures, isn't decided here.
